# Simulated properties of Zn5SbSe4SCl3, polymorph S318

The nominal charges in Zn5SbSe4SCl3 are Zn +2, Sb +3, Se -2, S -2 and Cl -1. A structure search gave the polymorphs and their orderings their names. “The learned potential” is the interatomic potential of that search. Our DFT code, like VASP, is a plane-wave DFT code. These logs supplement a report on the compound, whose other calculations supply the inputs that aren't derived here.

S318, an ordered state, as relaxed in r²SCAN+rVV10 with no U, in fractional coordinates:
Cm; a 55.594, b 3.902, c 6.389, α 90.0, β 91.9, γ 90.0
Zn 2a 0.458 0.500 0.230
Zn 2a 0.310 0.000 0.569
Zn 2a 0.373 0.500 0.560
Zn 2a 0.266 0.000 0.069
Zn 2a 0.247 0.500 0.547
Zn 2a 0.210 0.500 0.024
Zn 2a 0.057 0.500 0.775
Zn 2a 0.014 0.500 0.276
Zn 2a 0.495 0.500 0.755
Zn 2a 0.120 0.000 0.762
Sb 2a 0.362 0.000 0.016
Sb 2a 0.111 0.500 0.223
Se 2a 0.332 0.500 0.681
Se 2a 0.393 0.000 0.724
Se 2a 0.268 0.000 0.688
Se 2a 0.388 0.500 0.205
Se 2a 0.079 0.000 0.891
Se 2a 0.136 0.000 0.414
Se 2a 0.016 0.500 0.895
Se 2a 0.140 0.500 0.920
S 2a 0.248 0.500 0.182
S 2a 0.496 0.500 0.389
Cl 2a 0.440 0.000 0.342
Cl 2a 0.305 0.000 0.202
Cl 2a 0.456 0.500 0.872
Cl 2a 0.192 0.000 0.136
Cl 2a 0.053 0.500 0.408
Cl 2a 0.208 0.500 0.666
Zn has 4 Se/S/Cl at 2.28–2.46 Å; Sb has 3 Se at 2.57–2.67 Å.
By those neighbours, the Zn polyhedra share corners with one another and form sheets; the Sb polyhedra share corners with one another and form chains. All the bonds between cations and anions together form sheets.

A calculation below may use another cell or other axes, or relax the structure again.

## Charges and bonding of Zn5SbSe4SCl3 in polymorph S318

It is one ordered structure, in space group Cm.

Bader's analysis divides space at the surfaces across which the electron density has no gradient, so that each nucleus has a basin. The basins were found in the density of all electrons, rebuilt from the projector-augmented waves, with the weights of Yu and Trinkle in critic2. The smooth valence density was then added up in them, since a grid can't resolve the cusps at the nuclei.

The cell has 28 atoms, and these vectors in Å, which fix the axes x, y and z and all fractional coordinates: a₁ = (0.0000, 3.9018, 0.0000); a₂ = (-0.2447, 0.0000, 6.3839); a₃ = (27.7967, -1.9509, 0.1617). The density is that of r²SCAN+rVV10 in VASP at 600 eV, on a 5×3×1 mesh of k-points, and is tabulated on a grid of 72×108×480 points.

```
       N       E                     dE             d eps       ncg     rms          rms(c)
DAV:   1    -0.324242186784E+03   -0.32424E+03   -0.72156E+00  4136   0.353E+01    0.342E+00
DAV:   2    -0.324070971058E+03    0.17122E+00   -0.21709E+00  3488   0.338E+01    0.158E+00
DAV:   3    -0.324135530754E+03   -0.64560E-01   -0.68017E-01  4384   0.144E+01    0.111E+00
DAV:   4    -0.324147196303E+03   -0.11666E-01   -0.17997E-01  4224   0.856E+00    0.434E-01
DAV:   5    -0.324157030944E+03   -0.98346E-02   -0.11219E-01  4664   0.276E+00    0.136E-01
DAV:   6    -0.324157342639E+03   -0.31170E-03   -0.91747E-03  4456   0.162E+00    0.755E-02
DAV:   7    -0.324157370660E+03   -0.28021E-04   -0.35818E-03  4408   0.666E-01    0.272E-02
DAV:   8    -0.324157365529E+03    0.51310E-05   -0.55880E-04  3928   0.342E-01    0.150E-02
DAV:   9    -0.324157377256E+03   -0.11727E-04   -0.12351E-04  3080   0.192E-01    0.779E-03
DAV:  10    -0.324157351745E+03    0.25510E-04   -0.23007E-05  2248   0.805E-02    0.208E-03
DAV:  11    -0.324157356069E+03   -0.43233E-05   -0.81138E-06  1752   0.572E-02
   1 F= -.32415736E+03 E0= -.32415736E+03  d E =-.903364E-12
```

This is critic2's table, with the atoms in order of atomic number. Volumes are in bohr³, each of 0.14818 Å³. The last column has the valence electrons in each basin, and the columns cp, ncp and mult, which label the sites, aren't used. Nor are Pop and Lap, the sums of the whole density and its Laplacian, which the cusps spoil.

```
* Integrated atomic properties
# Integrable properties 1 to 4
# Id   cp   ncp   Name  Z   mult     Volume            Pop             Lap          electrons
  1    1    1      S    16  --   1.77848025E+02  1.69369279E+01 -7.34899589E-01  6.92594923E+00
  2    2    2      S    16  --   1.78445944E+02  1.73104247E+01  2.13872580E-01  6.92621957E+00
  3    3    3      Cl   17  --   2.09661463E+02  1.77627489E+01  1.39770310E-02  7.60735689E+00
  4    4    4      Cl   17  --   2.09909303E+02  1.83123458E+01 -2.31661669E-01  7.63548234E+00
  5    5    5      Cl   17  --   2.20408283E+02  1.80578736E+01 -6.09436785E-02  7.59401791E+00
  6    6    6      Cl   17  --   2.15144069E+02  1.74235512E+01 -3.63894629E-03  7.60636258E+00
  7    7    7      Cl   17  --   2.10389913E+02  1.81298596E+01  2.71881576E-01  7.63468675E+00
  8    8    8      Cl   17  --   2.33362962E+02  1.79102400E+01 -4.87787349E-02  7.60087214E+00
  9    9    9      Zn   30  --   8.68156788E+01  2.85888290E+01  3.27797323E-01  1.08914184E+01
  10   10   10     Zn   30  --   9.61872833E+01  2.82667213E+01  2.10324485E-02  1.11130044E+01
  11   11   11     Zn   30  --   1.00166208E+02  2.86584778E+01 -1.34829885E-01  1.12318021E+01
  12   12   12     Zn   30  --   9.10682552E+01  2.78480938E+01 -1.09893989E-01  1.10285020E+01
  13   13   13     Zn   30  --   9.36660665E+01  3.10156106E+01  7.55850316E-01  1.10640690E+01
  14   14   14     Zn   30  --   8.63433352E+01  2.78547944E+01  2.19622692E-02  1.08912852E+01
  15   15   15     Zn   30  --   9.59072045E+01  2.91318198E+01  4.17500699E-02  1.11139416E+01
  16   16   16     Zn   30  --   9.12112642E+01  3.23986703E+01 -1.18086447E+00  1.10278701E+01
  17   17   17     Zn   30  --   9.34914326E+01  2.78938041E+01 -2.68441592E-01  1.10645608E+01
  18   18   18     Zn   30  --   1.00298830E+02  2.88312765E+01  4.77998572E-02  1.12362429E+01
  19   19   19     Se   34  --   2.17937157E+02  3.34982972E+01 -8.74127861E-03  6.83165161E+00
  20   20   20     Se   34  --   2.23895785E+02  3.52665622E+01 -1.46217532E-01  6.65530885E+00
  21   21   21     Se   34  --   2.06414340E+02  3.39911525E+01  1.05035206E-01  6.81604125E+00
  22   22   22     Se   34  --   2.10885074E+02  3.89513616E+01  1.46833965E-01  6.61985288E+00
  23   23   23     Se   34  --   2.17278156E+02  3.44489966E+01 -6.83577072E-02  6.82645521E+00
  24   24   24     Se   34  --   2.34623125E+02  3.46521173E+01 -2.04149227E-02  6.60664587E+00
  25   25   25     Se   34  --   2.05817544E+02  3.37855139E+01  7.23860777E-01  6.81634236E+00
  26   26   26     Se   34  --   2.18071491E+02  3.40317260E+01 -1.24408108E-03  6.66721803E+00
  27   27   27     Sb   51  --   1.73673343E+02  5.14876401E+01  1.50827654E-01  1.39848453E+01
  28   28   28     Sb   51  --   1.74561477E+02  5.19896501E+01  1.76447006E-01  1.39819930E+01
------------------------------------------------------------------------------------------------
  Sum                            4.67348301E+03  8.14435087E+02  4.92245134E-13  2.51999998E+02
```

critic2 took 8.8 s, reading the grids included, with 16 threads (AMD EPYC).

The basins hold 252.000 of the cell's 252 valence electrons, and fill 692.54 of its 692.54 Å³. An atom's charge is the valence count that the calculation gives it, less the electrons N in its basin. Its radius is that of a sphere of the basin's volume.

| Site | Atoms | Fractional position | Valence | N | Charge (e) | Volume (Å³) | Radius (Å) |
| --- | --- | --- | --- | --- | --- | --- | --- |
| Zn1 | 1 | 0.958 0.230 0.916 | 12 | 10.891 | +1.109 | 12.86 | 1.45 |
| Zn2 | 1 | 0.310 0.569 0.619 | 12 | 11.113 | +0.887 | 14.25 | 1.50 |
| Zn3 | 1 | 0.873 0.560 0.746 | 12 | 11.232 | +0.768 | 14.84 | 1.52 |
| Zn4 | 1 | 0.266 0.069 0.533 | 12 | 11.028 | +0.972 | 13.49 | 1.48 |
| Zn5 | 1 | 0.747 0.547 0.494 | 12 | 11.064 | +0.936 | 13.88 | 1.49 |
| Zn6 | 1 | 0.710 0.024 0.420 | 12 | 10.891 | +1.109 | 12.79 | 1.45 |
| Zn7 | 1 | 0.557 0.775 0.115 | 12 | 11.114 | +0.886 | 14.21 | 1.50 |
| Zn8 | 1 | 0.514 0.276 0.029 | 12 | 11.028 | +0.972 | 13.52 | 1.48 |
| Zn9 | 1 | 0.995 0.755 0.990 | 12 | 11.065 | +0.935 | 13.85 | 1.49 |
| Zn10 | 1 | 0.120 0.762 0.240 | 12 | 11.236 | +0.764 | 14.86 | 1.53 |
| Sb1 | 1 | 0.362 0.016 0.725 | 15 | 13.985 | +1.015 | 25.74 | 1.83 |
| Sb2 | 1 | 0.611 0.223 0.222 | 15 | 13.982 | +1.018 | 25.87 | 1.83 |
| Se1 | 1 | 0.832 0.681 0.663 | 6 | 6.832 | -0.832 | 32.29 | 1.98 |
| Se2 | 1 | 0.393 0.724 0.786 | 6 | 6.655 | -0.655 | 33.18 | 1.99 |
| Se3 | 1 | 0.268 0.688 0.536 | 6 | 6.816 | -0.816 | 30.59 | 1.94 |
| Se4 | 1 | 0.888 0.205 0.775 | 6 | 6.620 | -0.620 | 31.25 | 1.95 |
| Se5 | 1 | 0.079 0.891 0.159 | 6 | 6.827 | -0.827 | 32.20 | 1.97 |
| Se6 | 1 | 0.136 0.414 0.273 | 6 | 6.607 | -0.607 | 34.77 | 2.02 |
| Se7 | 1 | 0.516 0.895 0.032 | 6 | 6.816 | -0.816 | 30.50 | 1.94 |
| Se8 | 1 | 0.640 0.920 0.281 | 6 | 6.667 | -0.667 | 32.31 | 1.98 |
| S1 | 1 | 0.748 0.182 0.495 | 6 | 6.926 | -0.926 | 26.35 | 1.85 |
| S2 | 1 | 0.996 0.389 0.992 | 6 | 6.926 | -0.926 | 26.44 | 1.85 |
| Cl1 | 1 | 0.440 0.342 0.880 | 7 | 7.607 | -0.607 | 31.07 | 1.95 |
| Cl2 | 1 | 0.305 0.202 0.610 | 7 | 7.636 | -0.636 | 31.11 | 1.95 |
| Cl3 | 1 | 0.956 0.872 0.912 | 7 | 7.594 | -0.594 | 32.66 | 1.98 |
| Cl4 | 1 | 0.192 0.136 0.384 | 7 | 7.606 | -0.606 | 31.88 | 1.97 |
| Cl5 | 1 | 0.553 0.408 0.107 | 7 | 7.635 | -0.635 | 31.18 | 1.95 |
| Cl6 | 1 | 0.708 0.666 0.416 | 7 | 7.601 | -0.601 | 34.58 | 2.02 |

For an error bar the charges were found again in r²SCAN with lighter settings: 500 eV, a 3×2×1 mesh, a grid of 54×90×384 points and no rVV10.

```
* Integrated atomic properties
# Integrable properties 1 to 4
# Id   cp   ncp   Name  Z   mult     Volume            Pop             Lap          electrons
  1    1    1      S    16  --   1.77849538E+02  1.64853525E+01  1.36804746E-01  6.92988307E+00
  2    2    2      S    16  --   1.78445001E+02  1.73197565E+01 -1.07732234E-01  6.93016626E+00
  3    3    3      Cl   17  --   2.09475314E+02  1.76918905E+01  4.55210260E-02  7.60857304E+00
  4    4    4      Cl   17  --   2.10467211E+02  1.71825114E+01  1.39338058E-01  7.63609216E+00
  5    5    5      Cl   17  --   2.20813630E+02  1.69233029E+01  7.00987463E-02  7.59372961E+00
  6    6    6      Cl   17  --   2.14817245E+02  1.70674633E+01  1.94565446E-02  7.60698979E+00
  7    7    7      Cl   17  --   2.10951065E+02  1.84049050E+01 -5.45281208E-01  7.63514412E+00
  8    8    8      Cl   17  --   2.33739546E+02  1.78983352E+01  8.23185253E-01  7.60037768E+00
  9    9    9      Zn   30  --   8.68001263E+01  2.77516375E+01  5.34388541E-02  1.08912122E+01
  10   10   10     Zn   30  --   9.59434114E+01  2.86931782E+01 -2.73886715E-01  1.11068456E+01
  11   11   11     Zn   30  --   1.00169586E+02  2.81972081E+01  1.58759360E-01  1.12241179E+01
  12   12   12     Zn   30  --   9.10197531E+01  2.75656200E+01 -1.08702453E-01  1.10243077E+01
  13   13   13     Zn   30  --   9.35438605E+01  2.77653989E+01 -9.18634343E-02  1.10570871E+01
  14   14   14     Zn   30  --   8.62806282E+01  2.90079322E+01 -7.43687389E-01  1.08906674E+01
  15   15   15     Zn   30  --   9.56698680E+01  3.05308937E+01  5.14425379E-01  1.11077796E+01
  16   16   16     Zn   30  --   9.11683265E+01  3.09924420E+01  1.29018045E+00  1.10238163E+01
  17   17   17     Zn   30  --   9.33712622E+01  2.96623898E+01  1.32782032E-01  1.10577388E+01
  18   18   18     Zn   30  --   1.00331226E+02  2.78022590E+01  7.11391132E-02  1.12291971E+01
  19   19   19     Se   34  --   2.17360441E+02  3.41926362E+01 -9.72950686E-02  6.83409603E+00
  20   20   20     Se   34  --   2.23722188E+02  3.47121095E+01  6.81125260E-02  6.65935659E+00
  21   21   21     Se   34  --   2.06450858E+02  3.35687440E+01  2.45807377E-01  6.82325923E+00
  22   22   22     Se   34  --   2.11183088E+02  3.32485062E+01 -3.05646582E-01  6.62375081E+00
  23   23   23     Se   34  --   2.16662517E+02  3.52283642E+01 -3.12863569E-02  6.82778440E+00
  24   24   24     Se   34  --   2.35207739E+02  3.32818646E+01  1.06949730E-01  6.61185791E+00
  25   25   25     Se   34  --   2.05843254E+02  3.34381136E+01 -1.47663142E+00  6.82352875E+00
  26   26   26     Se   34  --   2.17835271E+02  3.35281155E+01 -2.21115568E-01  6.67155849E+00
  27   27   27     Sb   51  --   1.73739025E+02  4.75109965E+01  2.63131930E-02  1.39867149E+01
  28   28   28     Sb   51  --   1.74622029E+02  4.90934650E+01  1.00816038E-01  1.39843669E+01
------------------------------------------------------------------------------------------------
  Sum                            4.67348301E+03  7.94745392E+02 -6.71007694E-12  2.51999999E+02
```

critic2 took 6.2 s, reading the grids included, with 16 threads (AMD EPYC).

Then they were found with those settings in the hybrid HSE06.

```
       N       E                     dE             d eps       ncg     rms          rms(c)
DAV:   1    -0.108021005638E+03   -0.10802E+03   -0.34817E+00  2300   0.452E+01    0.183E+00
DAV:   2    -0.108162890305E+03   -0.14188E+00   -0.14361E+00  2296   0.703E+00    0.172E+00
DAV:   3    -0.108156952110E+03    0.59382E-02   -0.74589E-02  1876   0.444E+00    0.140E+00
DAV:   4    -0.108155895058E+03    0.10571E-02   -0.30431E-02  1676   0.171E+00    0.107E+00
DAV:   5    -0.108156213940E+03   -0.31888E-03   -0.11708E-02  1936   0.807E-01    0.796E-01
DAV:   6    -0.108156156031E+03    0.57909E-04   -0.90742E-04   832   0.491E-01    0.601E-01
DAV:   7    -0.108156069844E+03    0.86187E-04   -0.43707E-04   744   0.391E-01    0.456E-01
DAV:   8    -0.108156036628E+03    0.33216E-04   -0.42489E-04   744   0.357E-01    0.346E-01
DAV:   9    -0.108156038393E+03   -0.17650E-05   -0.40552E-04   720   0.377E-01    0.263E-01
DAV:  10    -0.108156060354E+03   -0.21960E-04   -0.41795E-04   708   0.348E-01    0.201E-01
DAV:  11    -0.108156092456E+03   -0.32102E-04   -0.39340E-04   696   0.373E-01    0.154E-01
DAV:  12    -0.108156128350E+03   -0.35894E-04   -0.38503E-04   696   0.336E-01    0.119E-01
DAV:  13    -0.108156164086E+03   -0.35736E-04   -0.34773E-04   672   0.353E-01    0.925E-02
DAV:  14    -0.108156197525E+03   -0.33439E-04   -0.32515E-04   648   0.313E-01
   1 F= -.10815620E+03 E0= -.10815620E+03  d E =-.699274E-24
```

```
* Integrated atomic properties
# Integrable properties 1 to 4
# Id   cp   ncp   Name  Z   mult     Volume            Pop             Lap          electrons
  1    1    1      S    16  --   1.78619529E+02  1.64962202E+01  9.63392295E-02  6.94061588E+00
  2    2    2      S    16  --   1.79224232E+02  1.73308174E+01 -8.25846522E-02  6.94110276E+00
  3    3    3      Cl   17  --   2.09860873E+02  1.76987535E+01  6.25862616E-02  7.61537926E+00
  4    4    4      Cl   17  --   2.10800781E+02  1.71889328E+01  1.59265182E-01  7.64257099E+00
  5    5    5      Cl   17  --   2.21247029E+02  1.69286416E+01  8.58971849E-02  7.59916466E+00
  6    6    6      Cl   17  --   2.15062785E+02  1.70733025E+01  6.89266707E-03  7.61265782E+00
  7    7    7      Cl   17  --   2.11282151E+02  1.84112999E+01 -5.47682262E-01  7.64159103E+00
  8    8    8      Cl   17  --   2.34285833E+02  1.79038720E+01  8.56935578E-01  7.60603298E+00
  9    9    9      Zn   30  --   8.58275044E+01  2.77409400E+01  2.86667725E-02  1.08804562E+01
  10   10   10     Zn   30  --   9.48161008E+01  2.86785353E+01 -2.88649795E-01  1.10925470E+01
  11   11   11     Zn   30  --   9.88200394E+01  2.81795457E+01  1.82791746E-01  1.12069293E+01
  12   12   12     Zn   30  --   9.00627646E+01  2.75538264E+01 -9.32992549E-02  1.10126890E+01
  13   13   13     Zn   30  --   9.25148433E+01  2.77525689E+01 -1.00205457E-01  1.10443473E+01
  14   14   14     Zn   30  --   8.53289409E+01  2.89974701E+01 -8.38361489E-01  1.08801955E+01
  15   15   15     Zn   30  --   9.45547485E+01  3.05164397E+01  5.64062269E-01  1.10936879E+01
  16   16   16     Zn   30  --   9.02036505E+01  3.09803740E+01  1.32453785E+00  1.10119528E+01
  17   17   17     Zn   30  --   9.23479753E+01  2.96496331E+01  9.95449140E-02  1.10451658E+01
  18   18   18     Zn   30  --   9.89435873E+01  2.77842352E+01  7.20787688E-02  1.12116470E+01
  19   19   19     Se   34  --   2.18998860E+02  3.42161444E+01 -1.00037680E-01  6.85708455E+00
  20   20   20     Se   34  --   2.24442197E+02  3.47237798E+01  5.90834746E-02  6.67059590E+00
  21   21   21     Se   34  --   2.07740065E+02  3.35832456E+01  2.16327839E-01  6.83744611E+00
  22   22   22     Se   34  --   2.12367272E+02  3.32687592E+01 -3.08050146E-01  6.64356881E+00
  23   23   23     Se   34  --   2.18319405E+02  3.52518418E+01 -2.76356137E-02  6.85079101E+00
  24   24   24     Se   34  --   2.36390986E+02  3.33019690E+01  1.15371200E-01  6.63173673E+00
  25   25   25     Se   34  --   2.07121403E+02  3.34524527E+01 -1.56524858E+00  6.83752722E+00
  26   26   26     Se   34  --   2.18536787E+02  3.35398027E+01 -1.03697480E-01  6.68287299E+00
  27   27   27     Sb   51  --   1.72414704E+02  4.74792931E+01  2.73533310E-02  1.39555259E+01
  28   28   28     Sb   51  --   1.73347963E+02  4.90626884E+01  9.77181372E-02  1.39541171E+01
------------------------------------------------------------------------------------------------
  Sum                            4.67348301E+03  7.94745385E+02 -5.84372828E-12  2.51999999E+02
```

The error bar is the root of the sum of the squares of the two changes in each element's mean. It covers the settings and the choice between these two functionals, and not the choice of how to divide space.

| Element | First run (e) | Lighter settings (e) | HSE06 (e) | ± |
| --- | --- | --- | --- | --- |
| Zn | +0.934 | +0.939 | +0.952 | 0.014 |
| Sb | +1.017 | +1.014 | +1.045 | 0.031 |
| Se | -0.730 | -0.734 | -0.751 | 0.018 |
| S | -0.926 | -0.930 | -0.941 | 0.012 |
| Cl | -0.613 | -0.613 | -0.620 | 0.006 |

Hirshfeld's rule divides space otherwise. It shares the density at each point among the atoms in proportion to their free, neutral densities, and usually gives smaller charges. Here it was applied to the smooth valence density of the first run.

```
* Integrated atomic properties
# Integrable properties 1 to 4
# Id   cp   ncp   Name  Z   mult     Volume            Pop             Lap          electrons
  1    1    1      S    16  --   1.38566310E+02  1.62324702E+01 -1.34066846E-01  6.22384171E+00
  2    2    2      S    16  --   1.38889597E+02  1.66057547E+01 -1.31595755E-01  6.22387959E+00
  3    3    3      Cl   17  --   1.71606538E+02  1.73235534E+01 -6.60705489E-01  7.16846973E+00
  4    4    4      Cl   17  --   1.69584506E+02  1.78605542E+01 -7.23374911E-01  7.18418193E+00
  5    5    5      Cl   17  --   1.84996899E+02  1.76316060E+01 -5.73958290E-01  7.16820420E+00
  6    6    6      Cl   17  --   1.77664772E+02  1.69912255E+01 -6.25558278E-01  7.17439734E+00
  7    7    7      Cl   17  --   1.70069100E+02  1.76790660E+01 -7.10982666E-01  7.18437619E+00
  8    8    8      Cl   17  --   1.95503478E+02  1.74873918E+01 -5.68699685E-01  7.17846637E+00
  9    9    9      Zn   30  --   1.45185605E+02  2.93872562E+01  8.11781744E-01  1.16883172E+01
  10   10   10     Zn   30  --   1.41399272E+02  2.89225390E+01  3.37839904E-01  1.17502548E+01
  11   11   11     Zn   30  --   1.35032449E+02  2.92485325E+01  7.23597712E-02  1.17990241E+01
  12   12   12     Zn   30  --   1.37642241E+02  2.85634393E+01  3.90931851E-01  1.17363843E+01
  13   13   13     Zn   30  --   1.39637402E+02  3.17053713E+01  3.59421038E-01  1.17409553E+01
  14   14   14     Zn   30  --   1.46086807E+02  2.86564772E+01  8.14032373E-01  1.16914295E+01
  15   15   15     Zn   30  --   1.40977554E+02  2.97883455E+01  3.29641114E-01  1.17517690E+01
  16   16   16     Zn   30  --   1.37788085E+02  3.31138226E+01  3.62277662E-01  1.17355692E+01
  17   17   17     Zn   30  --   1.39325548E+02  2.85843173E+01  3.81001211E-01  1.17421219E+01
  18   18   18     Zn   30  --   1.35812969E+02  2.94188994E+01  4.70646036E-02  1.18006797E+01
  19   19   19     Se   34  --   1.78116894E+02  3.29169846E+01 -2.40480285E-01  6.27164639E+00
  20   20   20     Se   34  --   2.00967589E+02  3.47792865E+01 -2.26994058E-01  6.18718198E+00
  21   21   21     Se   34  --   1.69142163E+02  3.33832489E+01 -8.88149701E-02  6.23193861E+00
  22   22   22     Se   34  --   1.85267837E+02  3.84503111E+01 -4.17971061E-01  6.13771342E+00
  23   23   23     Se   34  --   1.78116178E+02  3.38717167E+01 -2.23765714E-01  6.27064069E+00
  24   24   24     Se   34  --   2.08652567E+02  3.41500016E+01 -4.08544077E-01  6.12322639E+00
  25   25   25     Se   34  --   1.68703778E+02  3.31774233E+01 -8.58760239E-02  6.23219128E+00
  26   26   26     Se   34  --   1.93710461E+02  3.35319702E+01 -2.49082782E-01  6.18686914E+00
  27   27   27     Sb   51  --   2.21677307E+02  5.22371814E+01  1.09276331E+00  1.47108907E+01
  28   28   28     Sb   51  --   2.23359106E+02  5.27363406E+01  1.07135631E+00  1.47053776E+01
------------------------------------------------------------------------------------------------
  Sum                            4.67348301E+03  8.14435087E+02 -6.53403553E-10  2.51999998E+02
```

critic2 took 10.7 s, reading the grids included, with 16 threads (AMD EPYC).

| Element | Valence | Mean N | Hirshfeld charge (e) | Bader charge (e) |
| --- | --- | --- | --- | --- |
| Zn | 12 | 11.744 | +0.256 | +0.934 |
| Sb | 15 | 14.708 | +0.292 | +1.017 |
| Se | 6 | 6.205 | -0.205 | -0.730 |
| S | 6 | 6.224 | -0.224 | -0.926 |
| Cl | 7 | 7.176 | -0.176 | -0.613 |

The nominal charges are oxidation states that were assumed with the composition, and not calculated, so they need not be this structure's. Against them the mean Bader charges are Zn +0.93 for +2 (47%), Sb +1.02 for +3 (34%), Se -0.73 for -2 (36%), S -0.93 for -2 (46%) and Cl -0.61 for -1 (61%).

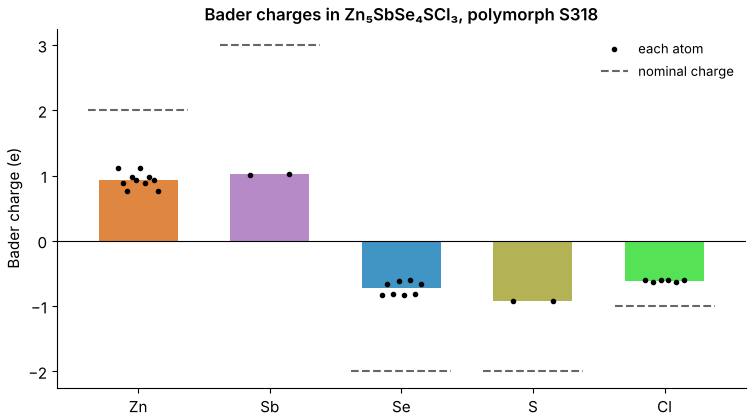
The Bader charge of each atom (dots) and each element's mean (bars), with the assumed nominal charges (dashed).

Neighbours are pairs with no third atom in the sphere that they span, and within 1.2 times either atom's nearest distance, with each distance scaled by the two covalent radii. A contact with under a fifth of the density of the densest one between the same elements is left out, as is one whose line dips twice. Along each pair's straight line the density of all electrons was interpolated, and its least value found. That lies close to the bond critical point of an unbent bond. It is low where closed shells touch, and higher where electrons are shared. Its place divides the distance into two radii.

| Pair | Distance (Å) | In the cell | Least density (e/Å³) | First radius (Å) | Second radius (Å) |
| --- | --- | --- | --- | --- | --- |
| Zn1–S2 | 2.308 | 1 | 0.509 | 1.04 | 1.27 |
| Zn6–S1 | 2.308 | 1 | 0.508 | 1.04 | 1.27 |
| Zn4–S1 | 2.333 | 2 | 0.483 | 1.05 | 1.28 |
| Zn5–S1 | 2.335 | 1 | 0.480 | 1.05 | 1.28 |
| Zn8–S2 | 2.337 | 2 | 0.479 | 1.05 | 1.29 |
| Zn9–S2 | 2.338 | 1 | 0.477 | 1.05 | 1.29 |
| Sb2–Se8 | 2.567 | 1 | 0.527 | 1.23 | 1.33 |
| Sb1–Se2 | 2.568 | 1 | 0.528 | 1.23 | 1.34 |
| Sb1–Se4 | 2.670 | 2 | 0.439 | 1.28 | 1.39 |
| Sb2–Se6 | 2.672 | 2 | 0.437 | 1.28 | 1.39 |
| Zn1–Cl3 | 2.283 | 1 | 0.487 | 1.03 | 1.26 |
| Zn6–Cl6 | 2.289 | 1 | 0.480 | 1.03 | 1.26 |
| Zn4–Cl2 | 2.294 | 1 | 0.470 | 1.03 | 1.26 |
| Zn8–Cl5 | 2.295 | 1 | 0.469 | 1.03 | 1.26 |
| Zn6–Cl4 | 2.311 | 2 | 0.456 | 1.04 | 1.27 |
| Zn9–Cl3 | 2.311 | 1 | 0.457 | 1.04 | 1.27 |
| Zn5–Cl6 | 2.318 | 1 | 0.450 | 1.04 | 1.27 |
| Zn1–Cl1 | 2.320 | 2 | 0.447 | 1.04 | 1.28 |
| Zn7–Cl5 | 2.348 | 1 | 0.418 | 1.06 | 1.29 |
| Zn2–Cl2 | 2.349 | 1 | 0.416 | 1.06 | 1.29 |
| Zn7–Se5 | 2.404 | 2 | 0.466 | 1.08 | 1.32 |
| Zn2–Se1 | 2.406 | 2 | 0.464 | 1.08 | 1.32 |
| Zn10–Se5 | 2.423 | 1 | 0.452 | 1.09 | 1.33 |
| Zn9–Se7 | 2.427 | 2 | 0.449 | 1.07 | 1.36 |
| Zn5–Se3 | 2.429 | 2 | 0.447 | 1.07 | 1.36 |
| Zn10–Se6 | 2.433 | 1 | 0.445 | 1.09 | 1.34 |
| Zn3–Se4 | 2.435 | 1 | 0.443 | 1.07 | 1.36 |
| Zn3–Se1 | 2.436 | 1 | 0.440 | 1.10 | 1.34 |
| Zn4–Se3 | 2.439 | 1 | 0.438 | 1.07 | 1.37 |
| Zn8–Se7 | 2.439 | 1 | 0.438 | 1.07 | 1.37 |
| Zn7–Se7 | 2.455 | 1 | 0.421 | 1.08 | 1.37 |
| Zn2–Se3 | 2.459 | 1 | 0.418 | 1.08 | 1.38 |
| Zn10–Se8 | 2.461 | 2 | 0.424 | 1.08 | 1.38 |
| Zn3–Se2 | 2.465 | 2 | 0.423 | 1.08 | 1.38 |

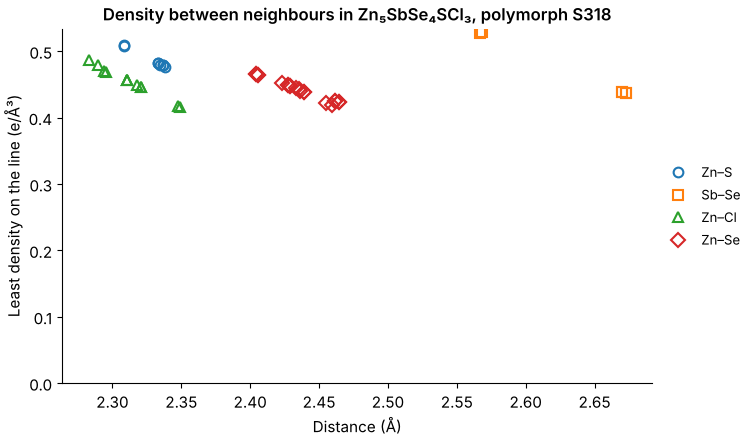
The least electron density on the straight line between each pair of neighbours, against their distance.

This is the density in e/Å³ along the densest contact of each pair of elements, against the share of the way from the first atom to the second.

| Share | Zn–S, 2.31 Å | Sb–Se, 2.57 Å | Zn–Cl, 2.28 Å | Zn–Se, 2.40 Å |
| --- | --- | --- | --- | --- |
| 0.15 | 29.8 | 25.6 | 30.7 | 26.5 |
| 0.20 | 11 | 11.3 | 11.5 | 9.27 |
| 0.25 | 3.98 | 4.16 | 4.2 | 3.26 |
| 0.30 | 1.62 | 1.68 | 1.69 | 1.33 |
| 0.35 | 0.826 | 0.881 | 0.836 | 0.706 |
| 0.40 | 0.565 | 0.617 | 0.549 | 0.506 |
| 0.45 | 0.509 | 0.539 | 0.487 | 0.466 |
| 0.50 | 0.549 | 0.532 | 0.536 | 0.504 |
| 0.55 | 0.659 | 0.577 | 0.673 | 0.601 |
| 0.60 | 0.824 | 0.673 | 0.894 | 0.752 |
| 0.65 | 1.03 | 0.83 | 1.2 | 0.972 |
| 0.70 | 1.25 | 1.1 | 1.59 | 1.35 |
| 0.75 | 1.5 | 1.8 | 1.96 | 2.4 |
| 0.80 | 2.42 | 4.83 | 2.68 | 6.79 |
| 0.85 | 8.81 | 19.7 | 8.11 | 26.1 |

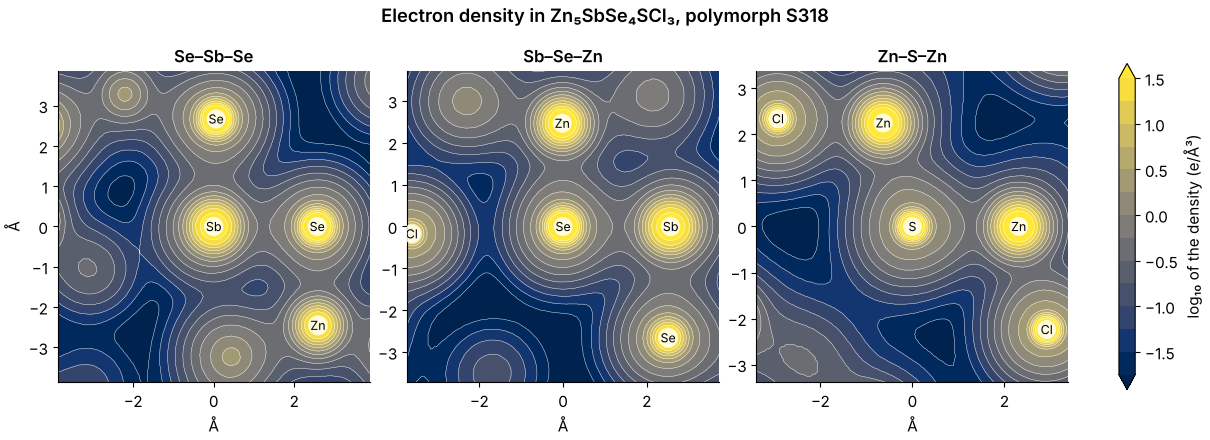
The density of all electrons in planes through Se–Sb–Se, Sb–Se–Zn and Zn–S–Zn, with contours a quarter of a decade apart. Atoms within 0.35 Å of a plane are labelled.

The electron localisation function, ELF, is near 1 where electrons pair, 0.5 in a uniform gas, and near 0 between closed shells. It was found from the smooth valence orbitals on a grid of 24×40×168 points, so it is only qualitative near a nucleus, and means nothing inside the cores. These are its values along the same lines.

| Share | Zn–S | Sb–Se | Zn–Cl | Zn–Se |
| --- | --- | --- | --- | --- |
| 0.25 | 0.09 | 0.20 | 0.07 | 0.10 |
| 0.30 | 0.16 | 0.34 | 0.14 | 0.17 |
| 0.35 | 0.20 | 0.42 | 0.17 | 0.20 |
| 0.40 | 0.22 | 0.46 | 0.17 | 0.23 |
| 0.45 | 0.34 | 0.56 | 0.26 | 0.38 |
| 0.50 | 0.59 | 0.69 | 0.48 | 0.63 |
| 0.55 | 0.80 | 0.77 | 0.72 | 0.81 |
| 0.60 | 0.88 | 0.80 | 0.84 | 0.86 |
| 0.65 | 0.90 | 0.81 | 0.86 | 0.88 |
| 0.70 | 0.88 | 0.79 | 0.85 | 0.86 |
| 0.75 | 0.83 | 0.73 | 0.81 | 0.82 |

| Pair | Mean ELF where the density is least |
| --- | --- |
| Zn–S | 0.33 |
| Sb–Se | 0.61 |
| Zn–Cl | 0.23 |
| Zn–Se | 0.34 |

Its maxima above 0.6 that lie over 0.45 Å from every nucleus mark bonding pairs, lone pairs, or the closed outer shell of an anion or a cation. One this close to a heavy atom can lie inside its core. In a void with almost no density the function is unreliable. Those over 0.5 Å beyond the nearest atom's covalent radius aren't listed. This is the highest beside each site.

| Nearest site | ELF | Fractional position | Distance (Å) | Next nearest | Its distance (Å) |
| --- | --- | --- | --- | --- | --- |
| Se4 | 0.94 | 0.917 0.175 0.804 | 0.82 | Zn3 | 2.98 |
| Se2 | 0.94 | 0.417 0.775 0.815 | 0.88 | Sb1 | 3.00 |
| Se6 | 0.93 | 0.167 0.400 0.304 | 0.87 | Cl4 | 2.84 |
| Se8 | 0.93 | 0.667 0.975 0.310 | 0.86 | Sb2 | 2.94 |
| Cl4 | 0.91 | 0.167 0.100 0.357 | 0.77 | Zn6 | 2.63 |
| Cl3 | 0.91 | 0.792 0.825 0.899 | 0.78 | Zn9 | 2.66 |
| Se5 | 0.91 | 0.083 0.025 0.161 | 0.86 | Zn7 | 2.79 |
| Cl6 | 0.91 | 0.875 0.625 0.405 | 0.78 | Zn5 | 2.63 |
| Se1 | 0.91 | 0.833 0.825 0.667 | 0.92 | Sb1 | 2.79 |
| Cl1 | 0.91 | 0.417 0.325 0.851 | 0.79 | Zn1 | 2.71 |
| Cl2 | 0.91 | 0.167 0.150 0.625 | 0.78 | Zn4 | 2.67 |
| Cl5 | 0.91 | 0.708 0.350 0.119 | 0.77 | Zn8 | 2.60 |
| S2 | 0.90 | 0.167 0.350 0.006 | 0.80 | Zn8 | 1.54 |
| S1 | 0.90 | 0.917 0.150 0.512 | 0.81 | Zn4 | 1.54 |
| Se3 | 0.89 | 0.292 0.650 0.565 | 0.87 | Zn2 | 1.60 |
| Se7 | 0.89 | 0.542 0.850 0.060 | 0.83 | Zn7 | 1.63 |
| Sb2 | 0.70 | 0.708 0.250 0.179 | 1.32 | Cl5 | 2.31 |
| Sb1 | 0.70 | 0.417 0.025 0.679 | 1.32 | Cl2 | 2.26 |

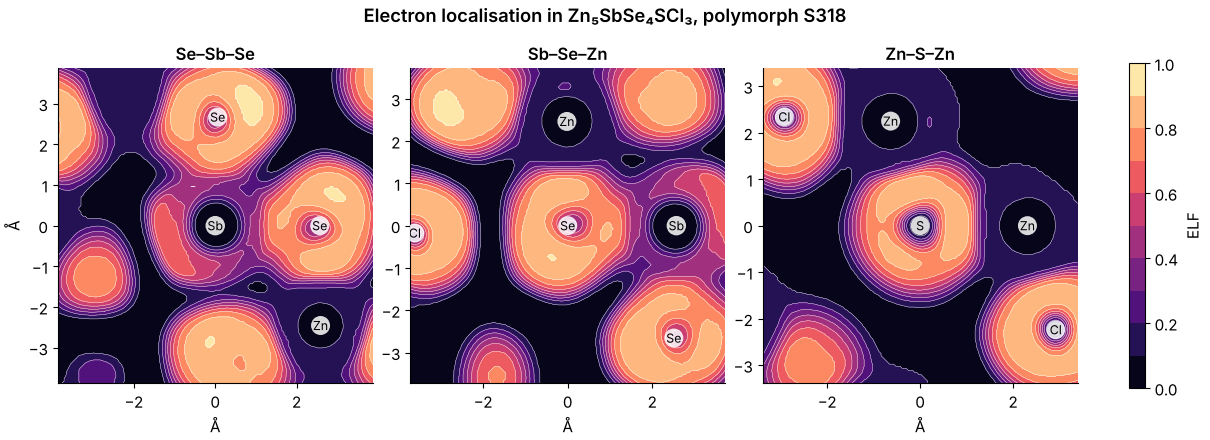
The electron localisation function of the valence electrons in planes through Se–Sb–Se, Sb–Se–Zn and Zn–S–Zn. Atoms within 0.35 Å of a plane are labelled, and values inside their cores mean nothing. Any specks or ragged edges where the density is low are numerical noise.

VASP averages an electron's electrostatic energy in the smooth density over a small sphere round each nucleus. Between atoms of one element, a lower energy tends to bind the core electrons more tightly. It isn't a core level, which also feels exchange and correlation, and the true shape of the atom's own shells inside its sphere. So calculated core levels can split by more or less. These are VASP's values in eV, with the atoms in order of atomic number.

```
 average (electrostatic) potential at core
       1-142.0594       2-142.1837       3-151.4689       4-151.2404       5-151.4202
       6-151.2951       7-151.3661       8-151.3381       9 -71.5166      10 -71.0622
      11 -70.9263      12 -71.3254      13 -71.2893      14 -71.3804      15 -71.1718
      16 -71.4461      17 -71.3871      18 -71.0532      19 -59.2691      20 -59.4219
      21 -59.7210      22 -59.9748      23 -59.3890      24 -60.1164      25 -59.8264
      26 -59.5641      27 -90.2092      28 -90.3859
```

| Site | Energy at the core (eV) | Below the element's mean (eV) | Madelung potential of the Bader charges (V) | Of the nominal charges (V) |
| --- | --- | --- | --- | --- |
| Zn1 | -71.517 | +0.26 | -10.78 | -21.96 |
| Zn2 | -71.062 | -0.19 | -6.88 | -13.09 |
| Zn3 | -70.926 | -0.33 | -7.15 | -18.85 |
| Zn4 | -71.325 | +0.07 | -7.85 | -15.88 |
| Zn5 | -71.289 | +0.03 | -7.96 | -17.80 |
| Zn6 | -71.380 | +0.12 | -10.93 | -21.79 |
| Zn7 | -71.172 | -0.08 | -6.71 | -13.25 |
| Zn8 | -71.446 | +0.19 | -7.70 | -16.10 |
| Zn9 | -71.387 | +0.13 | -7.83 | -18.10 |
| Zn10 | -71.053 | -0.20 | -6.88 | -18.48 |
| Sb1 | -90.209 | -0.09 | -7.07 | -19.85 |
| Sb2 | -90.386 | +0.09 | -6.97 | -19.94 |
| Se1 | -59.269 | -0.39 | +9.43 | +25.18 |
| Se2 | -59.422 | -0.24 | +4.19 | +12.74 |
| Se3 | -59.721 | +0.06 | +9.73 | +22.69 |
| Se4 | -59.975 | +0.31 | +4.59 | +14.72 |
| Se5 | -59.389 | -0.27 | +9.55 | +25.10 |
| Se6 | -60.116 | +0.46 | +4.41 | +14.35 |
| Se7 | -59.826 | +0.17 | +9.88 | +22.45 |
| Se8 | -59.564 | -0.10 | +4.56 | +13.28 |
| S1 | -142.059 | -0.06 | +10.91 | +22.40 |
| S2 | -142.184 | +0.06 | +11.03 | +22.12 |
| Cl1 | -151.469 | +0.11 | +3.65 | +2.59 |
| Cl2 | -151.240 | -0.11 | +7.39 | +16.51 |
| Cl3 | -151.420 | +0.07 | +4.35 | +5.15 |
| Cl4 | -151.295 | -0.06 | +3.56 | +2.82 |
| Cl5 | -151.366 | +0.01 | +7.54 | +16.33 |
| Cl6 | -151.338 | -0.02 | +4.31 | +5.48 |

The Madelung potentials are Ewald sums over point charges at the other nuclei. A higher one binds electrons more tightly, but it leaves out the atom's own charge and the shapes of its neighbours, so it need not follow small shifts. Their energy, E = ½ Σ qV, is -3.10 eV per atom with the Bader charges and -16.23 with the nominal ones.

## Thermal expansion and heat capacity of polymorph S318

The phonons here are calculated in the learned interatomic potential that was used for the structure search.

A harmonic crystal doesn't expand. A real one does because its frequencies change with strain, so that straining it can lower the phonons' free energy at the cost of some elastic energy. Two routes are taken. The first expands to first order about the static structure, which gives every direction. The second finds the least of the free energy over several volumes, which also gives the bulk modulus against temperature, but it keeps the static shape of the cell at each volume. Neither includes the change of frequency that the phonons' own amplitudes bring.

### Polymorph S318

The structure (Cm, 28 atoms) was taken from DFT and relaxed again in the learned potential, since phonons need a structure at rest in the forces that are used. Its volume went from 24.733 to 24.793 Å³ per atom, a change of 0.2%, and the furthest that an atom moved within the cell was 0.078 Å. The conventional cell is then a = 55.729, b = 3.900 and c = 6.390 Å, with α = 90.0°, β = 91.7° and γ = 90.0°.

The force constants come from moving each of the 28 atoms of the primitive cell by ±0.02 Å along three axes, in a supercell of 1624 atoms whose shortest repeat is 37.1 Å. On a mesh of 20×12×2 wave vectors, which avoids Γ, the frequencies reach 10.21 THz and average 4.88 THz. The lowest is 0.20 THz, so none is imaginary.

The mesh's modes are spread as follows, per atom of the crystal. Each mode is divided among the elements by their shares of its kinetic energy.

| Frequency (THz) | All | S | Cl | Zn | Se | Sb |
| --- | --- | --- | --- | --- | --- | --- |
| 0.00 to 0.34 | 0.0015 | 0.0001 | 0.0002 | 0.0005 | 0.0005 | 0.0002 |
| 0.34 to 0.68 | 0.0161 | 0.0004 | 0.0017 | 0.0056 | 0.0062 | 0.0021 |
| 0.68 to 1.02 | 0.0443 | 0.0010 | 0.0049 | 0.0140 | 0.0174 | 0.0071 |
| 1.02 to 1.36 | 0.0848 | 0.0019 | 0.0133 | 0.0260 | 0.0303 | 0.0133 |
| 1.36 to 1.70 | 0.1661 | 0.0037 | 0.0413 | 0.0543 | 0.0451 | 0.0217 |
| 1.70 to 2.04 | 0.2183 | 0.0036 | 0.0559 | 0.0744 | 0.0525 | 0.0319 |
| 2.04 to 2.38 | 0.2277 | 0.0064 | 0.0468 | 0.0993 | 0.0515 | 0.0236 |
| 2.38 to 2.72 | 0.1878 | 0.0052 | 0.0409 | 0.0847 | 0.0441 | 0.0129 |
| 2.72 to 3.06 | 0.1970 | 0.0043 | 0.0418 | 0.0822 | 0.0524 | 0.0164 |
| 3.06 to 3.40 | 0.1710 | 0.0030 | 0.0525 | 0.0725 | 0.0367 | 0.0062 |
| 3.40 to 3.75 | 0.0223 | 0.0002 | 0.0069 | 0.0114 | 0.0034 | 0.0004 |
| 3.75 to 4.09 | 0.0405 | 0.0005 | 0.0154 | 0.0219 | 0.0024 | 0.0003 |
| 4.09 to 4.43 | 0.0208 | 0.0006 | 0.0029 | 0.0092 | 0.0079 | 0.0003 |
| 4.43 to 4.77 | 0.0576 | 0.0005 | 0.0044 | 0.0201 | 0.0312 | 0.0014 |
| 4.77 to 5.11 | 0.0629 | 0.0009 | 0.0029 | 0.0214 | 0.0320 | 0.0057 |
| 5.11 to 5.45 | 0.1079 | 0.0008 | 0.0046 | 0.0356 | 0.0539 | 0.0131 |
| 5.45 to 5.79 | 0.0775 | 0.0005 | 0.0030 | 0.0365 | 0.0318 | 0.0058 |
| 5.79 to 6.13 | 0.1046 | 0.0003 | 0.0028 | 0.0386 | 0.0535 | 0.0094 |
| 6.13 to 6.47 | 0.1379 | 0.0007 | 0.0066 | 0.0430 | 0.0782 | 0.0095 |
| 6.47 to 6.81 | 0.1501 | 0.0007 | 0.0162 | 0.0596 | 0.0685 | 0.0052 |
| 6.81 to 7.15 | 0.1650 | 0.0006 | 0.0262 | 0.0589 | 0.0682 | 0.0112 |
| 7.15 to 7.49 | 0.2104 | 0.0013 | 0.0463 | 0.0727 | 0.0755 | 0.0147 |
| 7.49 to 7.83 | 0.0923 | 0.0019 | 0.0456 | 0.0346 | 0.0087 | 0.0015 |
| 7.83 to 8.17 | 0.0792 | 0.0039 | 0.0477 | 0.0256 | 0.0018 | 0.0002 |
| 8.17 to 8.51 | 0.0679 | 0.0018 | 0.0477 | 0.0167 | 0.0015 | 0.0002 |
| 8.51 to 8.85 | 0.0708 | 0.0036 | 0.0501 | 0.0163 | 0.0007 | 0.0001 |
| 8.85 to 9.19 | 0.0158 | 0.0087 | 0.0032 | 0.0037 | 0.0002 | 0.0000 |
| 9.19 to 9.53 | 0.0634 | 0.0478 | 0.0053 | 0.0098 | 0.0005 | 0.0000 |
| 9.53 to 9.87 | 0.0926 | 0.0736 | 0.0044 | 0.0142 | 0.0004 | 0.0000 |
| 9.87 to 10.21 | 0.0458 | 0.0360 | 0.0014 | 0.0081 | 0.0002 | 0.0000 |

#### Heat capacity and entropy

With x = hν/kT, a mode adds k·x²eˣ/(eˣ − 1)² to the heat capacity, k[x/(eˣ − 1) − ln(1 − e⁻ˣ)] to the entropy, and hν/2 + kT ln(1 − e⁻ˣ) to the free energy. These are averaged over the mesh, and given per atom. The mean square frequency is 30.82 THz², which corresponds to a Debye temperature of (h/k)·√(5⟨ν²⟩/3) = 344 K.

| T (K) | Free energy (meV) | Energy (meV) | Entropy (k) | Cv (k) | Cv (J/(g K)) |
| --- | --- | --- | --- | --- | --- |
| 0 | 30.24 | 30.24 | 0.0000 | 0.0000 | 0.0000 |
| 30 | 30.05 | 30.72 | 0.2620 | 0.5542 | 0.0714 |
| 40 | 29.74 | 31.32 | 0.4583 | 0.8175 | 0.1054 |
| 50 | 29.25 | 32.12 | 0.6663 | 1.0512 | 0.1355 |
| 75 | 27.25 | 34.95 | 1.1906 | 1.5497 | 0.1998 |
| 100 | 24.14 | 38.71 | 1.6913 | 1.9291 | 0.2487 |
| 125 | 19.99 | 43.18 | 2.1526 | 2.1993 | 0.2835 |
| 150 | 14.90 | 48.13 | 2.5713 | 2.3885 | 0.3079 |
| 200 | 2.21 | 58.97 | 3.2935 | 2.6183 | 0.3375 |
| 250 | −13.31 | 70.55 | 3.8924 | 2.7428 | 0.3536 |
| 300 | −31.20 | 82.54 | 4.3995 | 2.8161 | 0.3630 |
| 350 | −51.12 | 94.78 | 4.8373 | 2.8624 | 0.3690 |
| 400 | −72.81 | 107.18 | 5.2217 | 2.8934 | 0.3730 |
| 450 | −96.06 | 119.70 | 5.5638 | 2.9151 | 0.3758 |
| 500 | −120.71 | 132.29 | 5.8718 | 2.9308 | 0.3778 |
| 600 | −173.68 | 157.65 | 6.4082 | 2.9516 | 0.3805 |
| 700 | −230.92 | 183.14 | 6.8642 | 2.9643 | 0.3821 |
| 800 | −291.81 | 208.72 | 7.2606 | 2.9726 | 0.3832 |
| 900 | −355.92 | 234.36 | 7.6111 | 2.9783 | 0.3839 |
| 1000 | −422.88 | 260.05 | 7.9251 | 2.9824 | 0.3845 |

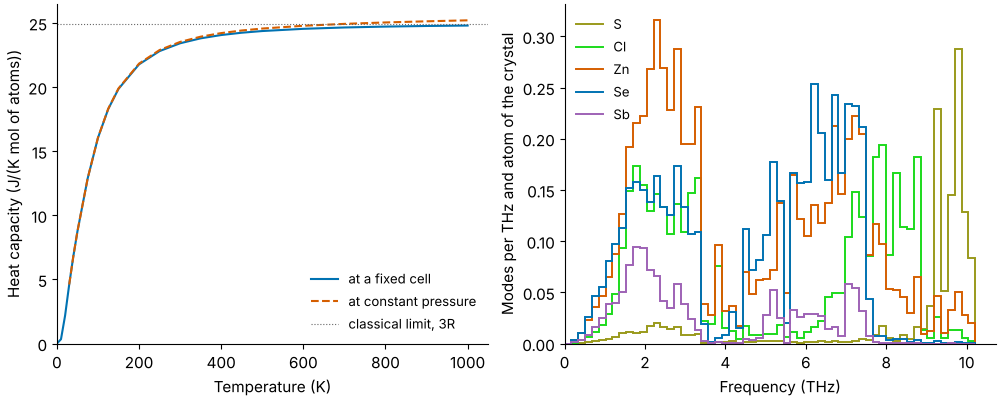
The lattice's heat capacity in S318 (left), and the density of the phonons from which it comes, divided among the elements by their shares of each mode's kinetic energy (right).

#### Stiffness

The cell was strained by ±0.6% in each of the six Voigt directions, with shears as engineering strains, and its atoms were relaxed each time. x, y and z are the Cartesian axes in which the conventional cell's unit vectors are a = (1.000, 0.000, 0.007), b = (0.000, 1.000, 0.000), c = (−0.037, 0.000, 0.999). Stresses are in GPa, and positive in tension.

| Strain | xx | yy | zz | yz | xz | xy | Energy (meV/atom) | Largest shift (Å) |
| --- | --- | --- | --- | --- | --- | --- | --- | --- |
| +xx | 0.154 | 0.091 | 0.060 | 0.000 | −0.008 | 0.000 | 0.073 | 0.033 |
| −xx | −0.172 | −0.100 | −0.068 | 0.000 | 0.011 | 0.000 | 0.078 | 0.033 |
| +yy | 0.093 | 0.465 | 0.116 | 0.000 | 0.011 | 0.000 | 0.217 | 0.020 |
| −yy | −0.098 | −0.477 | −0.120 | 0.000 | −0.012 | 0.000 | 0.223 | 0.019 |
| +zz | 0.061 | 0.115 | 0.406 | 0.000 | −0.022 | 0.000 | 0.189 | 0.021 |
| −zz | −0.066 | −0.121 | −0.414 | 0.000 | 0.023 | 0.000 | 0.194 | 0.020 |
| +yz | −0.001 | 0.000 | −0.001 | 0.114 | 0.000 | 0.016 | 0.053 | 0.018 |
| −yz | −0.001 | 0.000 | −0.001 | −0.114 | 0.000 | −0.016 | 0.053 | 0.018 |
| +xz | −0.012 | 0.011 | −0.023 | 0.000 | 0.051 | 0.000 | 0.026 | 0.021 |
| −xz | 0.006 | −0.013 | 0.021 | 0.000 | −0.047 | 0.000 | 0.022 | 0.021 |
| +xy | −0.003 | −0.001 | −0.001 | 0.016 | −0.002 | 0.064 | 0.030 | 0.028 |
| −xy | −0.003 | −0.001 | −0.001 | −0.016 | −0.002 | −0.064 | 0.030 | 0.028 |

Each column of the stiffness is the difference between two such stresses over 0.012. So C₁₁ = (0.154 − (−0.172))/0.012 = 27.1 GPa. Making the matrix symmetric and giving it the relaxed structure's symmetry changes no entry by more than 0.1 GPa.

| C (GPa) | xx | yy | zz | yz | xz | xy |
| --- | --- | --- | --- | --- | --- | --- |
| xx | 27.1 | 15.9 | 10.6 | 0.0 | −1.5 | 0.0 |
| yy | 15.9 | 78.5 | 19.7 | 0.0 | 2.0 | 0.0 |
| zz | 10.6 | 19.7 | 68.3 | 0.0 | −3.7 | 0.0 |
| yz | 0.0 | 0.0 | 0.0 | 19.0 | 0.0 | 2.6 |
| xz | −1.5 | 2.0 | −3.7 | 0.0 | 8.2 | 0.0 |
| xy | 0.0 | 0.0 | 0.0 | 2.6 | 0.0 | 10.7 |

Its least eigenvalue is 7.6 GPa, so it resists every strain. Its inverse is the compliance S, and one over the sum of S's upper left nine entries is the static bulk modulus under even pressure, 22.5 GPa.

#### Grüneisen parameters

The force constants were calculated again in each of the twelve strained cells. A mode with eigenvector e and angular frequency ω then has γᵢ = −⟨e|∂D/∂εᵢ|e⟩/(2ω²) = −∂ln ω/∂εᵢ, where D is the dynamical matrix, and its volume parameter is the mean of γ along x, y and z. The optical modes at Γ are these. Each tensor is given the relaxed structure's symmetry, since a supercell can have less. Modes within 0.005 THz share their mean. No separate long-range electric term is added to the phonons, so the splitting of longitudinal from transverse optical modes is missing at Γ and rough near it.

| Mode | THz | Mostly | γ xx | γ yy | γ zz | γ volume |
| --- | --- | --- | --- | --- | --- | --- |
| 4 | 0.36 | Se 37% | 11.33 | 2.35 | 2.38 | 5.36 |
| 5 | 0.44 | Se 38% | 7.27 | 3.93 | 2.36 | 4.52 |
| 6 | 0.65 | Se 40% | 10.38 | 4.26 | 3.27 | 5.97 |
| 7 | 0.75 | Zn 37% | −0.19 | 0.17 | −1.11 | −0.38 |
| 8 | 0.77 | Zn 37% | 0.01 | −0.09 | 0.76 | 0.23 |
| 9 | 0.88 | Zn 36% | 3.77 | 0.69 | 2.04 | 2.17 |
| 10 | 0.90 | Zn 34% | 2.26 | 1.17 | 0.48 | 1.30 |
| 11 | 1.43 | Zn 37% | 1.27 | 1.09 | 1.14 | 1.17 |
| 12 | 1.48 | Cl 68% | −0.41 | −1.80 | −2.47 | −1.56 |
| 13 | 1.50 | Cl 63% | −0.14 | −1.60 | −2.31 | −1.35 |
| 14 | 1.65 | Zn 51% | 0.90 | −0.38 | −0.57 | −0.02 |
| 15 | 1.65 | Zn 41% | 2.14 | 1.03 | 0.97 | 1.38 |
| 16 | 1.68 | Zn 52% | 0.89 | −0.18 | −0.67 | 0.01 |
| 17 | 1.69 | Se 35% | −0.01 | −0.08 | 0.10 | 0.00 |
| 18 | 1.76 | Zn 38% | 0.41 | 0.02 | 0.38 | 0.27 |
| 19 | 1.81 | Zn 39% | 1.35 | 0.27 | 0.43 | 0.68 |
| 20 | 1.90 | Zn 32% | 1.88 | 0.86 | 0.87 | 1.20 |
| 21 | 1.90 | Cl 38% | 0.62 | −0.74 | −0.71 | −0.27 |
| 22 | 1.91 | Zn 37% | 0.62 | −0.74 | −0.71 | −0.27 |
| 23 | 2.10 | Cl 40% | −0.05 | −1.01 | −0.93 | −0.67 |
| 24 | 2.11 | Cl 43% | 0.09 | −1.02 | −0.70 | −0.54 |
| 25 | 2.25 | Zn 45% | 0.01 | −0.61 | −0.02 | −0.21 |
| 26 | 2.28 | Zn 43% | 0.14 | −0.51 | 0.08 | −0.10 |
| 27 | 2.29 | Zn 48% | 0.75 | 0.16 | −0.06 | 0.28 |
| 28 | 2.35 | Zn 50% | 0.80 | 0.40 | 0.09 | 0.43 |
| 29 | 2.41 | Zn 53% | 0.34 | −0.53 | −0.57 | −0.25 |
| 30 | 2.42 | Zn 51% | 0.38 | −0.69 | −0.49 | −0.26 |
| 31 | 2.53 | Zn 39% | −0.03 | 0.02 | 0.03 | 0.01 |
| 32 | 2.56 | Zn 46% | 0.13 | 0.15 | 0.16 | 0.14 |
| 33 | 2.65 | Se 53% | 0.83 | 0.53 | 0.09 | 0.48 |
| 34 | 2.67 | Se 52% | 1.11 | 0.49 | −0.02 | 0.53 |
| 35 | 3.09 | Cl 46% | 0.50 | 0.33 | 0.17 | 0.33 |
| 36 | 3.14 | Cl 48% | 0.69 | 0.43 | 0.41 | 0.51 |
| 37 | 3.31 | Zn 55% | 0.56 | 0.55 | 0.18 | 0.43 |
| 38 | 3.33 | Zn 54% | 0.66 | 0.63 | 0.46 | 0.58 |
| 39 | 3.73 | Zn 59% | 0.81 | 0.73 | 0.71 | 0.75 |
| 40 | 3.75 | Zn 59% | 0.96 | 0.79 | 0.83 | 0.86 |
| 41 | 4.60 | Se 62% | 0.28 | 0.99 | 0.48 | 0.58 |
| 42 | 4.66 | Se 63% | 0.63 | 1.15 | 0.63 | 0.80 |
| 43 | 4.94 | Se 66% | 0.09 | 1.84 | 0.75 | 0.89 |
| 44 | 5.09 | Se 68% | 0.55 | 2.01 | 0.79 | 1.11 |
| 45 | 5.44 | Zn 48% | 0.26 | 0.92 | 0.49 | 0.56 |
| 46 | 5.46 | Zn 50% | 0.34 | 0.95 | 0.51 | 0.60 |
| 47 | 5.63 | Zn 55% | 0.24 | 1.22 | 0.93 | 0.80 |
| 48 | 5.69 | Zn 60% | 0.31 | 1.42 | 1.01 | 0.91 |
| 49 | 5.95 | Se 54% | 0.32 | 0.99 | 1.38 | 0.90 |
| 50 | 6.01 | Se 53% | 0.45 | 1.04 | 1.24 | 0.91 |
| 51 | 6.05 | Zn 46% | 0.24 | 1.19 | 0.67 | 0.70 |
| 52 | 6.07 | Zn 44% | 0.31 | 1.23 | 0.71 | 0.75 |
| 53 | 6.38 | Se 47% | 0.38 | 0.94 | 1.71 | 1.01 |
| 54 | 6.38 | Se 48% | 0.38 | 0.94 | 1.71 | 1.01 |
| 55 | 6.50 | Se 57% | 0.20 | 1.13 | 0.53 | 0.62 |
| 56 | 6.53 | Se 59% | 0.25 | 1.20 | 0.59 | 0.68 |
| 57 | 6.64 | Se 52% | 0.32 | 0.80 | 0.90 | 0.68 |
| 58 | 6.66 | Se 52% | 0.42 | 0.86 | 0.95 | 0.74 |
| 59 | 6.77 | Se 44% | 0.23 | 1.00 | 0.53 | 0.59 |
| 60 | 6.92 | Zn 47% | 0.35 | 0.87 | 0.68 | 0.63 |
| 61 | 6.99 | Se 53% | 0.41 | 1.00 | −0.02 | 0.46 |
| 62 | 6.99 | Se 53% | 0.44 | 0.99 | 0.03 | 0.49 |
| 63 | 7.16 | Cl 43% | 0.37 | 1.00 | 1.17 | 0.85 |
| 64 | 7.18 | Cl 51% | 0.46 | 0.85 | 1.36 | 0.89 |
| 65 | 7.24 | Cl 55% | 0.23 | 1.24 | 0.70 | 0.72 |
| 66 | 7.35 | Se 59% | 0.10 | 0.69 | 1.01 | 0.60 |
| 67 | 7.36 | Se 54% | 0.16 | 0.82 | 1.01 | 0.66 |
| 68 | 7.45 | Cl 68% | 0.30 | 1.82 | 0.30 | 0.81 |
| 69 | 7.50 | Cl 70% | 1.04 | 1.69 | 0.64 | 1.12 |
| 70 | 7.61 | Se 37% | 0.20 | 1.01 | 0.61 | 0.60 |
| 71 | 7.65 | Cl 69% | 1.37 | 1.93 | 0.74 | 1.34 |
| 72 | 7.75 | Se 42% | 0.30 | 1.14 | 0.85 | 0.76 |
| 73 | 7.79 | Cl 49% | 0.56 | 0.67 | 0.96 | 0.73 |
| 74 | 7.90 | Cl 49% | 0.67 | 0.71 | 0.99 | 0.79 |
| 75 | 8.41 | Cl 71% | 0.04 | 0.40 | 0.54 | 0.33 |
| 76 | 8.54 | Cl 70% | 0.25 | 0.48 | 0.58 | 0.44 |
| 77 | 8.68 | Cl 64% | 0.23 | 0.62 | 0.72 | 0.52 |
| 78 | 8.98 | Cl 63% | 0.64 | 0.83 | 0.94 | 0.80 |
| 79 | 8.98 | S 72% | 0.64 | 0.83 | 0.94 | 0.80 |
| 80 | 9.03 | S 74% | 1.11 | 1.24 | 1.28 | 1.21 |
| 81 | 9.30 | S 76% | 0.47 | 0.95 | 1.51 | 0.98 |
| 82 | 9.34 | S 73% | 0.46 | 0.92 | 1.51 | 0.97 |
| 83 | 10.06 | S 76% | 0.14 | 0.58 | 0.68 | 0.47 |
| 84 | 10.25 | S 74% | 0.13 | 0.63 | 0.73 | 0.50 |

Over the whole mesh, with the branches numbered by frequency at each wave vector:

| Branch | Range (THz) | Mean γ | Its standard deviation | Heat capacity at 300 K (k) | Mostly |
| --- | --- | --- | --- | --- | --- |
| 1 | 0.20 to 1.57 | −0.37 | 0.83 | 0.998 | Se 47% |
| 2 | 0.24 to 1.59 | 0.11 | 0.85 | 0.997 | Se 49% |
| 3 | 0.38 to 1.68 | 0.11 | 0.61 | 0.996 | Zn 35% |
| 4 | 0.40 to 1.70 | 0.36 | 0.63 | 0.996 | Zn 34% |
| 5 | 0.45 to 1.78 | 0.29 | 0.49 | 0.996 | Zn 33% |
| 6 | 0.58 to 1.81 | 0.47 | 0.67 | 0.995 | Zn 34% |
| 7 | 0.80 to 1.84 | 0.11 | 0.32 | 0.995 | Zn 33% |
| 8 | 0.88 to 1.90 | 0.31 | 0.40 | 0.995 | Zn 32% |
| 9 | 0.89 to 1.98 | 0.22 | 0.42 | 0.994 | Zn 34% |
| 10 | 0.94 to 2.02 | 0.34 | 0.37 | 0.994 | Zn 34% |
| 11 | 1.39 to 2.13 | 0.19 | 0.37 | 0.993 | Zn 35% |
| 12 | 1.44 to 2.14 | 0.29 | 0.42 | 0.993 | Zn 35% |
| 13 | 1.51 to 2.23 | 0.02 | 0.39 | 0.992 | Zn 31% |
| 14 | 1.53 to 2.28 | 0.26 | 0.38 | 0.992 | Zn 32% |
| 15 | 1.61 to 2.31 | 0.00 | 0.23 | 0.991 | Zn 42% |
| 16 | 1.67 to 2.35 | 0.12 | 0.31 | 0.991 | Zn 44% |
| 17 | 1.69 to 2.40 | 0.14 | 0.19 | 0.990 | Zn 43% |
| 18 | 1.72 to 2.45 | 0.26 | 0.19 | 0.990 | Zn 42% |
| 19 | 1.81 to 2.55 | 0.19 | 0.19 | 0.989 | Zn 44% |
| 20 | 1.90 to 2.57 | 0.24 | 0.21 | 0.989 | Zn 45% |
| 21 | 1.93 to 2.66 | 0.21 | 0.17 | 0.988 | Zn 43% |
| 22 | 1.94 to 2.67 | 0.29 | 0.22 | 0.988 | Zn 44% |
| 23 | 2.12 to 2.84 | 0.08 | 0.26 | 0.987 | Zn 45% |
| 24 | 2.12 to 2.87 | 0.16 | 0.26 | 0.986 | Zn 46% |
| 25 | 2.20 to 2.90 | 0.13 | 0.15 | 0.985 | Zn 46% |
| 26 | 2.23 to 2.93 | 0.24 | 0.17 | 0.985 | Zn 45% |
| 27 | 2.24 to 3.02 | 0.31 | 0.24 | 0.985 | Zn 42% |
| 28 | 2.26 to 3.06 | 0.37 | 0.21 | 0.984 | Zn 43% |
| 29 | 2.39 to 3.18 | 0.25 | 0.23 | 0.983 | Zn 46% |
| 30 | 2.40 to 3.19 | 0.37 | 0.29 | 0.983 | Zn 44% |
| 31 | 2.43 to 3.23 | 0.24 | 0.12 | 0.982 | Zn 41% |
| 32 | 2.48 to 3.25 | 0.37 | 0.14 | 0.981 | Zn 41% |
| 33 | 2.66 to 3.34 | 0.39 | 0.15 | 0.980 | Zn 38% |
| 34 | 2.68 to 3.36 | 0.52 | 0.17 | 0.980 | Zn 37% |
| 35 | 3.00 to 3.42 | 0.25 | 0.09 | 0.978 | Zn 38% |
| 36 | 3.03 to 3.44 | 0.38 | 0.14 | 0.978 | Zn 37% |
| 37 | 3.19 to 3.89 | 0.40 | 0.14 | 0.974 | Zn 53% |
| 38 | 3.21 to 3.91 | 0.43 | 0.15 | 0.974 | Zn 53% |
| 39 | 3.74 to 4.97 | 0.67 | 0.08 | 0.961 | Zn 42% |
| 40 | 3.75 to 4.98 | 0.78 | 0.04 | 0.960 | Zn 43% |
| 41 | 4.48 to 5.13 | 0.70 | 0.08 | 0.954 | Se 52% |
| 42 | 4.53 to 5.21 | 0.82 | 0.13 | 0.953 | Se 51% |
| 43 | 4.77 to 5.48 | 0.76 | 0.15 | 0.945 | Se 54% |
| 44 | 4.81 to 5.49 | 0.83 | 0.18 | 0.944 | Se 50% |
| 45 | 4.96 to 5.73 | 0.68 | 0.11 | 0.942 | Zn 48% |
| 46 | 5.11 to 5.77 | 0.81 | 0.18 | 0.941 | Se 44% |
| 47 | 5.58 to 5.80 | 0.84 | 0.06 | 0.933 | Se 47% |
| 48 | 5.62 to 5.88 | 0.92 | 0.09 | 0.933 | Se 46% |
| 49 | 5.83 to 6.02 | 0.90 | 0.06 | 0.928 | Se 50% |
| 50 | 5.84 to 6.03 | 0.91 | 0.07 | 0.928 | Se 50% |
| 51 | 6.03 to 6.30 | 0.81 | 0.11 | 0.923 | Se 55% |
| 52 | 6.06 to 6.36 | 0.86 | 0.09 | 0.922 | Se 57% |
| 53 | 6.23 to 6.47 | 0.76 | 0.08 | 0.919 | Se 59% |
| 54 | 6.25 to 6.49 | 0.81 | 0.08 | 0.918 | Se 59% |
| 55 | 6.32 to 6.64 | 0.78 | 0.11 | 0.914 | Se 44% |
| 56 | 6.33 to 6.66 | 0.80 | 0.09 | 0.914 | Se 45% |
| 57 | 6.61 to 6.75 | 0.71 | 0.08 | 0.910 | Se 47% |
| 58 | 6.62 to 6.76 | 0.73 | 0.08 | 0.910 | Se 47% |
| 59 | 6.67 to 6.89 | 0.76 | 0.06 | 0.907 | Se 46% |
| 60 | 6.68 to 6.91 | 0.80 | 0.07 | 0.906 | Se 45% |
| 61 | 6.88 to 7.06 | 0.62 | 0.07 | 0.902 | Se 40% |
| 62 | 6.88 to 7.10 | 0.63 | 0.08 | 0.901 | Se 40% |
| 63 | 7.00 to 7.22 | 0.64 | 0.12 | 0.899 | Se 35% |
| 64 | 7.03 to 7.24 | 0.65 | 0.11 | 0.898 | Se 37% |
| 65 | 7.09 to 7.31 | 0.71 | 0.05 | 0.896 | Zn 37% |
| 66 | 7.21 to 7.35 | 0.77 | 0.08 | 0.895 | Se 36% |
| 67 | 7.25 to 7.40 | 0.71 | 0.07 | 0.893 | Se 40% |
| 68 | 7.27 to 7.45 | 0.76 | 0.07 | 0.892 | Se 39% |
| 69 | 7.35 to 7.52 | 0.67 | 0.14 | 0.889 | Zn 35% |
| 70 | 7.41 to 7.60 | 0.74 | 0.07 | 0.888 | Zn 40% |
| 71 | 7.55 to 7.86 | 0.78 | 0.12 | 0.883 | Cl 56% |
| 72 | 7.66 to 7.91 | 0.89 | 0.20 | 0.881 | Cl 59% |
| 73 | 7.81 to 8.09 | 0.83 | 0.17 | 0.875 | Cl 61% |
| 74 | 7.89 to 8.17 | 0.85 | 0.15 | 0.874 | Cl 58% |
| 75 | 8.16 to 8.50 | 0.54 | 0.06 | 0.865 | Cl 71% |
| 76 | 8.21 to 8.63 | 0.61 | 0.05 | 0.863 | Cl 70% |
| 77 | 8.53 to 8.85 | 0.51 | 0.05 | 0.853 | Cl 71% |
| 78 | 8.58 to 8.92 | 0.59 | 0.05 | 0.851 | Cl 69% |
| 79 | 9.00 to 9.42 | 0.96 | 0.05 | 0.836 | S 73% |
| 80 | 9.04 to 9.43 | 1.03 | 0.06 | 0.835 | S 74% |
| 81 | 9.31 to 9.80 | 0.80 | 0.12 | 0.823 | S 78% |
| 82 | 9.35 to 9.83 | 0.83 | 0.12 | 0.822 | S 78% |
| 83 | 9.72 to 10.15 | 0.61 | 0.15 | 0.814 | S 80% |
| 84 | 9.73 to 10.21 | 0.67 | 0.19 | 0.813 | S 80% |

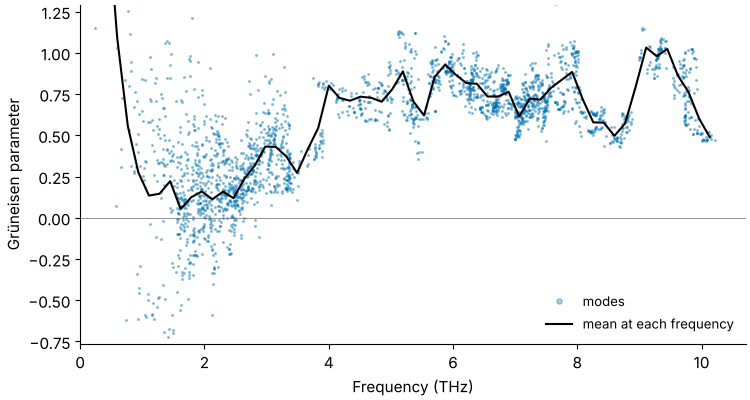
The volume Grüneisen parameters of 2,500 modes of S318 picked at random from the mesh, of which 31 lie outside the plot. A positive one softens as the crystal swells. Modes with a negative one hold 9.5% of the heat capacity at 300 K.

#### Expansion to first order

Warming at a fixed cell builds up a thermal pressure, positive in compression, whose slope with temperature is Σ c·γᵢ/V over the modes, where c is a mode's heat capacity. Letting the cell yield turns that into α = S·Σ c·γ/V. At 300 K, Cv = 2.8161 k per atom and V = 24.793 Å³ per atom, so Cv/V = 1.5682 MPa/K.

| Direction | γ, weighted by heat capacity | Thermal pressure's slope (MPa/K) | α (10⁻⁶/K) |
| --- | --- | --- | --- |
| xx | 0.414 | 0.649 | 17.29 |
| yy | 0.640 | 1.004 | 7.56 |
| zz | 0.477 | 0.748 | 6.34 |
| yz | 0.000 | 0.000 | 0.00 |
| xz | 0.004 | 0.006 | 4.98 |
| xy | 0.000 | 0.000 | 0.00 |

The first three add up to a volume coefficient of 31.2×10⁻⁶/K, and the shears are engineering strains. The tensor's principal values are 5.8, 7.6, 17.8×10⁻⁶/K. Zero-point motion alone swells the static cell by 0.43% in volume. The heat capacity at constant pressure adds T·V·α·C·α, which is 0.0127 k per atom at 300 K.

| T (K) | γ = αBV/Cv | α along a (10⁻⁶/K) | along b | along c | α volume | Volume over the static one (%) | Cp (J/(K mol of atoms)) |
| --- | --- | --- | --- | --- | --- | --- | --- |
| 30 | 0.401 | 6.71 | −0.82 | −0.46 | 5.51 | 0.433 | 4.609 |
| 40 | 0.385 | 8.72 | −0.63 | −0.39 | 7.81 | 0.440 | 6.798 |
| 50 | 0.387 | 10.21 | −0.16 | −0.10 | 10.08 | 0.449 | 8.742 |
| 75 | 0.406 | 12.63 | 1.60 | 1.19 | 15.58 | 0.481 | 12.891 |
| 100 | 0.420 | 14.12 | 3.29 | 2.53 | 20.09 | 0.526 | 16.053 |
| 125 | 0.430 | 15.12 | 4.57 | 3.58 | 23.42 | 0.581 | 18.310 |
| 150 | 0.436 | 15.80 | 5.48 | 4.36 | 25.78 | 0.642 | 19.894 |
| 200 | 0.442 | 16.62 | 6.60 | 5.32 | 28.67 | 0.779 | 21.829 |
| 250 | 0.445 | 17.06 | 7.20 | 5.86 | 30.26 | 0.927 | 22.887 |
| 300 | 0.447 | 17.32 | 7.56 | 6.18 | 31.19 | 1.081 | 23.520 |
| 350 | 0.448 | 17.49 | 7.79 | 6.38 | 31.78 | 1.238 | 23.928 |
| 400 | 0.449 | 17.60 | 7.94 | 6.51 | 32.18 | 1.398 | 24.208 |
| 450 | 0.449 | 17.67 | 8.04 | 6.61 | 32.46 | 1.560 | 24.410 |
| 500 | 0.450 | 17.73 | 8.12 | 6.68 | 32.66 | 1.723 | 24.563 |
| 600 | 0.450 | 17.80 | 8.22 | 6.77 | 32.93 | 2.051 | 24.778 |
| 700 | 0.451 | 17.85 | 8.28 | 6.83 | 33.09 | 2.381 | 24.926 |
| 800 | 0.451 | 17.88 | 8.33 | 6.86 | 33.20 | 2.712 | 25.038 |
| 900 | 0.451 | 17.90 | 8.35 | 6.89 | 33.27 | 3.045 | 25.127 |
| 1000 | 0.451 | 17.91 | 8.37 | 6.91 | 33.32 | 3.378 | 25.203 |

Under 30 K the mesh is too coarse for the few modes that count.

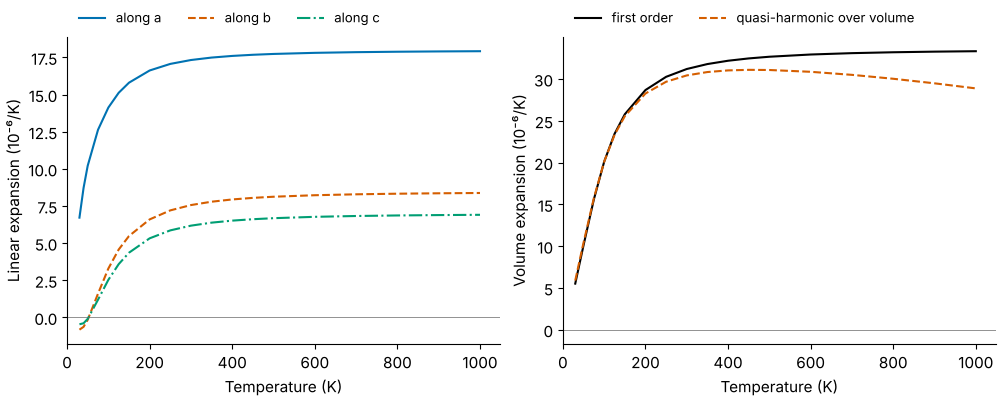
The coefficients of thermal expansion of S318, along the conventional cell's axes to first order (left) and of its volume (right). The quasi-harmonic curve ends where its least free energy leaves the volumes in the fit, or at 1,000 K.

#### The quasi-harmonic approximation over volume

At each of these volumes the cell's shape and the atoms were relaxed in the static potential, and the phonons were calculated again. Energies are in meV per atom, the static one being measured from the static minimum.

| Change (%) | Volume (Å³/atom) | Static energy | Static pressure (GPa) | Lowest mode (THz) | Mean (THz) | Phonons' free energy at 0 K | 300 K | 600 K | 900 K | In the fit |
| --- | --- | --- | --- | --- | --- | --- | --- | --- | --- | --- |
| −3.5 | 23.925 | 2.41 | 0.941 | 0.22 | 4.969 | 30.83 | −29.78 | −171.00 | −351.95 | yes |
| −2.0 | 24.297 | 0.75 | 0.500 | 0.20 | 4.926 | 30.56 | −30.43 | −172.22 | −353.75 | yes |
| −1.0 | 24.545 | 0.18 | 0.238 | 0.20 | 4.900 | 30.40 | −30.82 | −172.95 | −354.84 | yes |
| 0.0 | 24.793 | 0.00 | 0.000 | 0.20 | 4.875 | 30.24 | −31.20 | −173.68 | −355.92 | yes |
| 1.0 | 25.041 | 0.17 | −0.210 | 0.18 | 4.852 | 30.10 | −31.57 | −174.39 | −356.97 | yes |
| 2.0 | 25.289 | 0.64 | −0.391 | 0.18 | 4.831 | 29.97 | −31.92 | −175.05 | −357.96 | yes |
| 3.5 | 25.660 | 1.80 | −0.603 | 0.15 | 4.806 | 29.82 | −32.36 | −175.90 | −359.21 | yes |
| 5.0 | 26.032 | 3.38 | −0.736 | 0.11 | 4.790 | 29.71 | −32.68 | −176.50 | −360.11 | yes |
| 7.0 | 26.528 | 5.69 | −0.680 | 0.12i | 4.795 | 29.74 | −32.60 | −176.34 | −359.85 | no |
| 9.5 | 27.148 | 7.48 | −0.287 | 0.05i | 4.840 | 30.03 | −31.88 | −174.97 | −357.81 | no |

Modes that are imaginary or under 0.1 THz are left out of the sums, and take their entropy with them. So the fit uses the longest run of volumes round the static one in which a real lowest mode keeps a third of its frequency, the share that is left out changes by under 0.05%, the cell relaxed, and the results lie on smooth curves.

The static energy is fitted by a third-order Birch–Murnaghan curve, which gives the calculated pressures within 0.03 GPa, and the phonons' free energy by a parabola, which misses it at 300 K by at most 0.030 meV per atom. Their sum F is least at the equilibrium volume. There B = V·∂²F/∂V², α = (∂s/∂V)/B with s the entropy, and Cp = Cv + T·V·B·α².

| T (K) | Volume (Å³/atom) | B (GPa) | α volume (10⁻⁶/K) | The same to first order | Cp (J/(K mol of atoms)) |
| --- | --- | --- | --- | --- | --- |
| 0 | 24.8918 | 21.7 | 0.0 | 0.0 | 0.000 |
| 50 | 24.8981 | 21.6 | 10.4 | 10.1 | 8.759 |
| 75 | 24.9060 | 21.5 | 15.7 | 15.6 | 12.915 |
| 100 | 24.9170 | 21.5 | 20.1 | 20.1 | 16.079 |
| 125 | 24.9307 | 21.4 | 23.3 | 23.4 | 18.334 |
| 150 | 24.9460 | 21.3 | 25.5 | 25.8 | 19.914 |
| 200 | 24.9797 | 21.1 | 28.3 | 28.7 | 21.841 |
| 250 | 25.0161 | 21.0 | 29.7 | 30.3 | 22.891 |
| 300 | 25.0540 | 20.8 | 30.4 | 31.2 | 23.516 |
| 350 | 25.0925 | 20.6 | 30.8 | 31.8 | 23.916 |
| 400 | 25.1309 | 20.5 | 31.0 | 32.2 | 24.188 |
| 450 | 25.1699 | 20.4 | 31.1 | 32.5 | 24.381 |
| 500 | 25.2094 | 20.2 | 31.1 | 32.7 | 24.525 |
| 600 | 25.2874 | 20.0 | 30.9 | 32.9 | 24.722 |
| 700 | 25.3654 | 19.8 | 30.5 | 33.1 | 24.849 |
| 800 | 25.4423 | 19.6 | 30.0 | 33.2 | 24.937 |
| 900 | 25.5182 | 19.4 | 29.5 | 33.3 | 25.001 |
| 1000 | 25.5925 | 19.3 | 28.9 | 33.3 | 25.049 |

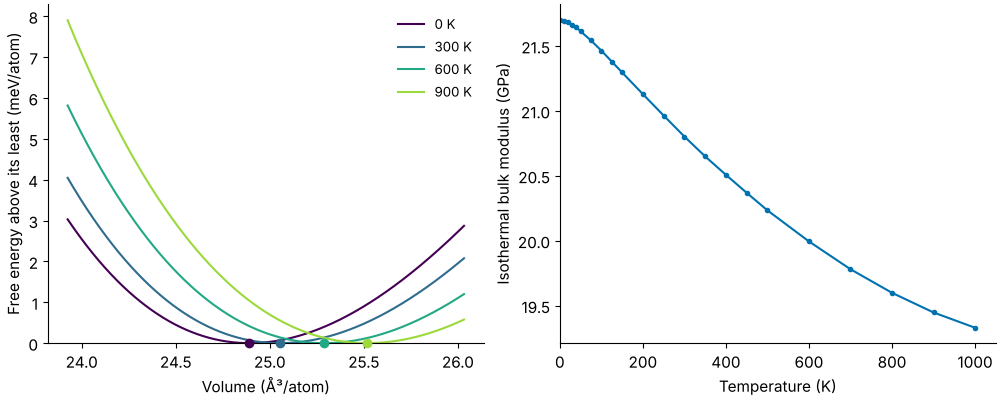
The fitted quasi-harmonic free energy of S318 against volume, each curve measured from its own lowest value, with a dot on each minimum that lies inside the range (left). The bulk modulus is the curvature at the minimum (right).

#### Error bars

The first-order calculation was repeated with a supercell of 784 atoms, a mesh of 14×8×2 and strains of ±1.0%. Its lowest mode is 0.23 THz. At 300 K the two runs give the following.

| Run | α along a (10⁻⁶/K) | along b | along c | α volume | γ = αBV/Cv | Static B (GPa) | Cp (J/(K mol of atoms)) | Entropy (J/(K mol of atoms)) |
| --- | --- | --- | --- | --- | --- | --- | --- | --- |
| Main | 17.32 | 7.56 | 6.18 | 31.19 | 0.45 | 22.47 | 23.52 | 36.58 |
| Repeated | 17.73 | 7.86 | 6.16 | 31.85 | 0.46 | 22.45 | 23.52 | 36.58 |

The fit over volume was repeated without an outer volume.

| Fit | B (GPa) | α volume (10⁻⁶/K) |
| --- | --- | --- |
| All volumes | 20.80 | 30.42 |
| Without the smallest | 21.29 | 30.10 |
| Without the largest | 20.77 | 31.35 |

| Value | Source | Arithmetic | Change |
| --- | --- | --- | --- |
| Volume expansion, first order (10⁻⁶/K) | supercell, mesh and strain | 31.85 − 31.19 | 0.66 |
| Volume expansion, first order (10⁻⁶/K) | the two theories | 30.42 − 31.19 | −0.77 |
| Volume expansion, quasi-harmonic over volume (10⁻⁶/K) | the two theories | 31.19 − 30.42 | 0.77 |
| Volume expansion, quasi-harmonic over volume (10⁻⁶/K) | the fit's range | 31.35 − 30.42 | 0.93 |
| Grüneisen parameter, αBV/Cv | supercell, mesh and strain | 0.46 − 0.45 | 0.01 |
| Grüneisen parameter, αBV/Cv | the two theories | −0.77 × 0.0143, which is BV/Cv in 10⁶ K | −0.01 |
| Cp (J/(K mol of atoms)) | supercell, mesh and strain | 23.52 − 23.52 | 0.00 |
| Cp (J/(K mol of atoms)) | the expansion's bar | 2 × 1.01/31.19 × 0.11, which is Cp − Cv | 0.01 |
| Vibrational entropy (J/(K mol of atoms)) | supercell, mesh and strain | 36.58 − 36.58 | 0.00 |
| Static bulk modulus (GPa) | supercell, mesh and strain | 22.45 − 22.47 | −0.02 |
| Bulk modulus, quasi-harmonic over volume (GPa) | the fit's range | 21.29 − 20.80 | 0.49 |

A value's bar is the root of the sum of the squares of its changes, and at least one in the last place that is printed.

### The polymorph's values

| At 300 K | Value | Error bar | The bar covers |
| --- | --- | --- | --- |
| Volume expansion, first order (10⁻⁶/K) | 31.2 | ±1.0 | supercell, mesh and strain; the two theories |
| Volume expansion, quasi-harmonic over volume (10⁻⁶/K) | 30.4 | ±1.2 | the two theories; the fit's range |
| Grüneisen parameter, αBV/Cv | 0.45 | ±0.01 | supercell, mesh and strain; the two theories |
| Cp (J/(K mol of atoms)) | 23.52 | ±0.01 | supercell, mesh and strain; the expansion's bar |
| Vibrational entropy (J/(K mol of atoms)) | 36.58 | ±0.01 | supercell, mesh and strain |
| Static bulk modulus (GPa) | 22.5 | ±0.1 | supercell, mesh and strain |
| Bulk modulus, quasi-harmonic over volume (GPa) | 20.8 | ±0.5 | the fit's range |
| Cp (J/(g K)) | 0.365 | ±0.001 | supercell, mesh and strain; the expansion's bar |
| Debye temperature of the hot limit, from the mean square frequency (K) | 344 | not calculated | nothing |

The linear expansion of S318 at 300 K, to first order and in 10⁻⁶/K, is:

| Run | Along a | Along b | Along c | Least principal value | Middle | Greatest |
| --- | --- | --- | --- | --- | --- | --- |
| Main | 17.3 | 7.6 | 6.2 | 5.8 | 7.6 | 17.8 |
| Repeated with other settings | 17.7 | 7.9 | 6.2 | 6.0 | 7.9 | 18.0 |

As a test, six supercells were drawn from the harmonic phonons' own distribution of displacements, with zero-point motion. This is the rms force that the harmonic constants miss in them, as a share of the whole, at the first of 100, 300 and 600 K where it passes 40%. The test's supercell is smaller than the phonons', and has harmonic constants of its own. A large share need not shift an element's mean frequency much.

| T (K) | All atoms of S318 | S | Cl | Zn | Se | Sb |
| --- | --- | --- | --- | --- | --- | --- |
| 600 | 36% | 33% | 43% | 39% | 29% | 29% |

No bar covers anharmonicity beyond the quasi-harmonic level or the functional's error. For Cl in S318 43% of the rms force isn't harmonic at 600 K, so that element's motion is rough from there. No separate long-range electric term is added to the phonons, so the splitting of longitudinal from transverse optical modes is missing at Γ and rough near it. Values above room temperature assume that the phase survives.

The route over volume fits a parabola to the phonons' free energy and entropy. On the same volumes, other polynomials give:

| T (K) | Fit | Volume expansion (10⁻⁶/K) | Bulk modulus (GPa) |
| --- | --- | --- | --- |
| 900 | Parabola, as above | 29.5 | 19.4 |
| 900 | Cubic | 25.5 | 22.5 |
| 900 | Quartic | 24.9 | 23.5 |

So these quasi-harmonic values hang on the fit's order, which no bar covers. The higher orders also follow the noise more, so they don't replace the parabola's.

## Inelastic neutron scattering of polymorph S318

The phonons here are calculated in the learned interatomic potential that was used for the structure search.

A neutron that creates a phonon loses that phonon's energy, so the scattering at each momentum transfer Q maps the spectrum. For one mode of angular frequency ω and eigenvector e, the strength is |Σ b·exp(−Q·U·Q/2)·(Q·e)/√m|²·(n + 1)·ħ/(2ω). Σ runs over the primitive cell's N atoms, b is the natural element's coherent scattering length in pymatgen's table, U the atom's mean square displacement, m its mass and n the mode's occupation. The dynamical matrix is taken at Q with the atoms' positions in its phases, so e already holds the phase factor through which the atoms interfere. S(Q, E) is the sum of the strengths in an energy bin, averaged over the directions of Q, and divided by N and by the bin's width. Modes under 0.1 THz are left out.

### Polymorph S318

The phonons are the learned potential's, from a supercell of 1624 atoms. In each of 40 shells of Q, 0.25 1/Å thick, 100 vectors were drawn at random. The table gives S(Q, E) in thousandths of fm² per meV and atom, averaged over ranges of Q in 1/Å. Empty rows are skipped. Below the optical modes the scattering comes from few of the vectors, and is the least sure. Warming fills the low modes, but its thermal factor also weakens every one-phonon line, so the warm spectrum can lie under the cold one at high energies.

| Energy (meV) | 20 K, Q 0 to 2 | 20 K, Q 2 to 4 | 20 K, Q 4 to 6 | 20 K, Q 6 to 8 | 20 K, Q 8 to 10 | 300 K, Q 2 to 10 |
| --- | --- | --- | --- | --- | --- | --- |
| 0.0 to 1.1 | 1.3 | 13.0 | 5.2 | 65.1 | 6.0 | 154.6 |
| 1.1 to 2.2 | 2.4 | 38.5 | 61.3 | 89.5 | 155.7 | 399.4 |
| 2.2 to 3.3 | 4.3 | 53.9 | 124.0 | 204.7 | 339.1 | 631.6 |
| 3.3 to 4.4 | 4.4 | 68.2 | 129.9 | 235.6 | 335.6 | 550.0 |
| 4.4 to 5.5 | 7.2 | 79.9 | 164.7 | 291.7 | 496.8 | 584.7 |
| 5.5 to 6.6 | 13.8 | 131.6 | 272.8 | 468.2 | 716.2 | 731.9 |
| 6.6 to 7.7 | 16.2 | 176.6 | 359.9 | 629.9 | 941.7 | 844.1 |
| 7.7 to 8.8 | 11.3 | 130.8 | 300.3 | 516.6 | 827.0 | 646.0 |
| 8.8 to 9.9 | 9.9 | 120.1 | 253.0 | 456.1 | 702.8 | 529.0 |
| 9.9 to 11.0 | 7.8 | 87.4 | 208.1 | 357.7 | 580.6 | 380.8 |
| 11.0 to 12.1 | 7.6 | 83.6 | 197.8 | 347.3 | 521.1 | 339.0 |
| 12.1 to 13.2 | 6.1 | 66.7 | 163.1 | 281.1 | 407.3 | 246.0 |
| 13.2 to 14.3 | 6.6 | 58.5 | 154.8 | 266.0 | 390.0 | 206.1 |
| 14.3 to 15.4 | 0.7 | 6.2 | 17.1 | 26.7 | 40.4 | 21.3 |
| 15.4 to 16.5 | 2.0 | 17.4 | 44.7 | 72.4 | 115.5 | 55.8 |
| 16.5 to 17.6 | 0.8 | 7.0 | 15.3 | 30.7 | 40.4 | 21.5 |
| 17.6 to 18.7 | 0.7 | 4.2 | 13.5 | 22.7 | 30.4 | 16.2 |
| 18.7 to 19.8 | 1.6 | 12.3 | 33.5 | 56.2 | 87.2 | 42.8 |
| 19.8 to 20.9 | 1.4 | 9.1 | 24.8 | 44.5 | 63.7 | 32.0 |
| 20.9 to 22.0 | 2.4 | 14.0 | 38.3 | 67.2 | 106.9 | 51.0 |
| 22.0 to 23.1 | 1.4 | 9.7 | 27.9 | 49.8 | 68.8 | 33.9 |
| 23.1 to 24.2 | 2.0 | 10.9 | 32.6 | 56.3 | 93.2 | 40.0 |
| 24.2 to 25.3 | 2.9 | 12.7 | 36.3 | 72.6 | 109.2 | 47.4 |
| 25.3 to 26.4 | 3.9 | 15.5 | 47.3 | 94.4 | 136.1 | 59.3 |
| 26.4 to 27.5 | 3.2 | 15.6 | 43.8 | 82.6 | 119.0 | 49.3 |
| 27.5 to 28.6 | 4.5 | 23.2 | 64.2 | 120.7 | 177.8 | 72.9 |
| 28.6 to 29.7 | 4.8 | 21.3 | 63.2 | 119.2 | 164.7 | 63.1 |
| 29.7 to 30.8 | 6.3 | 28.4 | 81.6 | 155.5 | 221.8 | 81.2 |
| 30.8 to 31.9 | 4.2 | 18.2 | 52.1 | 93.3 | 136.4 | 47.5 |
| 31.9 to 33.0 | 4.5 | 19.2 | 61.2 | 108.5 | 139.0 | 48.7 |
| 33.0 to 34.1 | 3.0 | 16.7 | 45.1 | 81.6 | 112.3 | 37.2 |
| 34.1 to 35.2 | 3.3 | 16.8 | 48.8 | 89.7 | 124.9 | 39.2 |
| 35.2 to 36.2 | 3.1 | 14.1 | 41.1 | 73.2 | 95.4 | 32.1 |
| 36.2 to 37.3 | 1.3 | 7.2 | 19.6 | 34.3 | 50.1 | 15.3 |
| 37.3 to 38.4 | 0.5 | 2.3 | 7.1 | 13.5 | 18.6 | 6.7 |
| 38.4 to 39.5 | 0.6 | 2.6 | 8.3 | 14.2 | 21.4 | 7.6 |
| 39.5 to 40.6 | 0.9 | 3.6 | 12.3 | 21.5 | 32.2 | 11.4 |
| 40.6 to 41.7 | 0.5 | 2.2 | 6.1 | 11.7 | 15.5 | 5.9 |
| 41.7 to 42.8 | 0.1 | 0.5 | 1.5 | 2.8 | 4.5 | 1.5 |

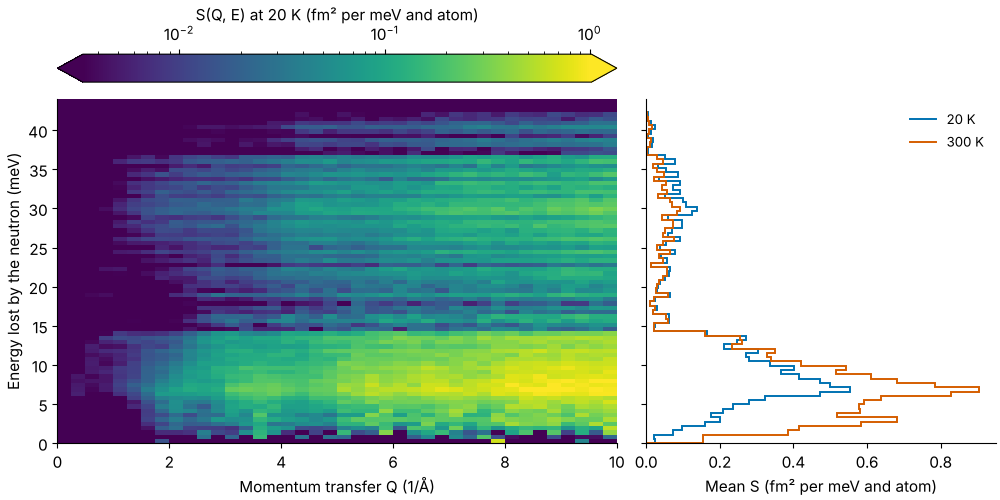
The coherent one-phonon scattering by a powder of S318 at 20 K (left, on a logarithmic scale), and its mean over Q from 2 to 10 1/Å at two temperatures (right). The speckle comes from sampling 100 vectors in each shell of Q.

These are the peaks of the mean spectrum at 20 K. A peak is a bin, 0.55 meV wide, that stands over three combined standard errors above the dip between it and any higher one. The search starts after the first bin that lies wholly above 0.1 THz, and at most the ten highest are listed.

| Energy (meV) | THz | S (fm² per meV and atom) | Standard error of S over ten batches of directions |
| --- | --- | --- | --- |
| 6.9 | 1.66 | 0.5543 | ±0.0101 |
| 9.6 | 2.32 | 0.4009 | ±0.0050 |
| 11.8 | 2.86 | 0.3036 | ±0.0068 |
| 13.5 | 3.25 | 0.2706 | ±0.0064 |
| 26.1 | 6.31 | 0.0919 | ±0.0013 |
| 27.7 | 6.71 | 0.0968 | ±0.0021 |
| 29.9 | 7.24 | 0.1366 | ±0.0027 |
| 32.1 | 7.77 | 0.0921 | ±0.0021 |
| 33.2 | 8.03 | 0.0924 | ±0.0025 |
| 34.3 | 8.30 | 0.0851 | ±0.0038 |

### Limits

As a test, six supercells were drawn from the harmonic phonons' own distribution of displacements, with zero-point motion. This is the rms force that the harmonic constants miss in them, as a share of the whole, at the first of 100, 300 and 600 K where it passes 40%. The test's supercell is smaller than the phonons', and has harmonic constants of its own. A large share need not shift an element's mean frequency much.

| T (K) | All atoms of S318 | S | Cl | Zn | Se | Sb |
| --- | --- | --- | --- | --- | --- | --- |
| 600 | 36% | 33% | 43% | 39% | 29% | 29% |

The bars cover the sampling alone. Incoherent scattering, absorption, scattering by several phonons and the modes' widths are left out, as is which Q and E an instrument can reach. For Cl in S318 43% of the rms force isn't harmonic at 600 K, so that element's motion is rough from there. No separate long-range electric term is added to the phonons, so the splitting of longitudinal from transverse optical modes is missing at Γ and rough near it.

## Powder patterns and thermal motion of polymorph S318

DFT here is VASP in r²SCAN+rVV10.

The phonons here are calculated in the learned interatomic potential that was used for the structure search.

A powder pattern is how a laboratory would recognise the phase. The lines' places follow from the cell by Bragg's law, λ = 2d sin θ, and their strengths from the structure factor F = Σ f·exp(−2π² g·U·g)·exp(2πi g·r), summed over the atoms. Here g is the reciprocal vector of length 1/d, r an atom's place, U its tensor of mean square displacements, and f its scattering strength. For X-rays f starts at the atomic number and falls with sin θ/λ, and for neutrons it's a fixed length, which doesn't grow with the atomic number. Both come from standard tables for neutral, natural atoms. The wavelength is set to λ = 1.5406 Å (copper Kα₁) throughout.

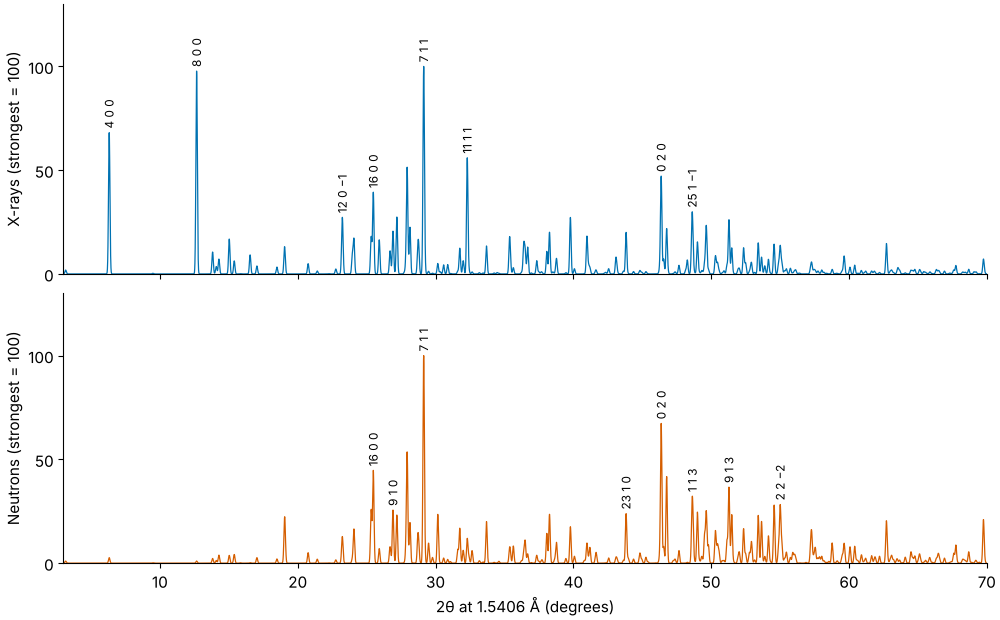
The calculated powder pattern of S318, for X-rays (top) and neutrons (bottom). Lines are given a full width of 0.12°, and some strong peaks are labelled, in the conventional cell of S318, by the reflection that adds the most at their top.

### Polymorph S318

DFT's static cell, in Cm, has a = 55.594, b = 3.902 and c = 6.389 Å, with α = 90.0°, β = 91.9° and γ = 90.0°. The thermal strain comes from the learned potential's phonons in twelve strained cells. To first order it is the elastic compliance times Σ E·γ/V, where E is a mode's energy with its zero-point part, γ its Grüneisen tensor and V the volume. At 300 K that gives 0.56%, 0.28% and 0.24% along a, b and c. The cell then has a = 55.906, b = 3.913 and c = 6.404 Å, with α = 90.0°, β = 91.8° and γ = 90.0°, which is 1.1% larger in volume. The fractional coordinates are left as DFT's.

#### Thermal motion

An atom of mass m has U = Σ E·e·e*/(m·ω²), averaged over the mesh's wave vectors and summed over the branches, where E is a mode's energy with its zero-point part and e the atom's part of its eigenvector. These come from the learned potential's harmonic phonons, on a mesh of 20×12×2. A finite mesh misses a little of the longest waves' motion. At 300 K the distinct sites have the following, in Å², with B = 8π²U for the mean.

| Element and Wyckoff letter | x | y | z | Least U | Middle | Greatest | Mean U | B |
| --- | --- | --- | --- | --- | --- | --- | --- | --- |
| S a | 0.2477 | 0.5000 | 0.1823 | 0.0105 | 0.0108 | 0.0156 | 0.0123 | 0.97 |
| S a | 0.4958 | 0.5000 | 0.3894 | 0.0105 | 0.0106 | 0.0157 | 0.0123 | 0.97 |
| Cl a | 0.4398 | 0.0000 | 0.3423 | 0.0136 | 0.0162 | 0.0386 | 0.0228 | 1.80 |
| Cl a | 0.3051 | 0.0000 | 0.2017 | 0.0148 | 0.0170 | 0.0545 | 0.0288 | 2.27 |
| Cl a | 0.4562 | 0.5000 | 0.8724 | 0.0162 | 0.0180 | 0.0417 | 0.0253 | 2.00 |
| Cl a | 0.1920 | 0.0000 | 0.1358 | 0.0144 | 0.0165 | 0.0406 | 0.0238 | 1.88 |
| Cl a | 0.0534 | 0.5000 | 0.4080 | 0.0151 | 0.0170 | 0.0522 | 0.0281 | 2.22 |
| Cl a | 0.2080 | 0.5000 | 0.6655 | 0.0167 | 0.0188 | 0.0431 | 0.0262 | 2.07 |
| Zn a | 0.4579 | 0.5000 | 0.2300 | 0.0152 | 0.0177 | 0.0189 | 0.0173 | 1.36 |
| Zn a | 0.3096 | 0.0000 | 0.5686 | 0.0127 | 0.0149 | 0.0217 | 0.0165 | 1.30 |
| Zn a | 0.3728 | 0.5000 | 0.5597 | 0.0126 | 0.0128 | 0.0269 | 0.0174 | 1.38 |
| Zn a | 0.2663 | 0.0000 | 0.0691 | 0.0132 | 0.0137 | 0.0170 | 0.0146 | 1.16 |
| Zn a | 0.2470 | 0.5000 | 0.5475 | 0.0132 | 0.0138 | 0.0192 | 0.0154 | 1.22 |
| Zn a | 0.2098 | 0.5000 | 0.0241 | 0.0159 | 0.0177 | 0.0191 | 0.0176 | 1.39 |
| Zn a | 0.0575 | 0.5000 | 0.7749 | 0.0128 | 0.0149 | 0.0213 | 0.0163 | 1.29 |
| Zn a | 0.0145 | 0.5000 | 0.2760 | 0.0132 | 0.0135 | 0.0171 | 0.0146 | 1.15 |
| Zn a | 0.4950 | 0.5000 | 0.7551 | 0.0132 | 0.0136 | 0.0185 | 0.0151 | 1.19 |
| Zn a | 0.1199 | 0.0000 | 0.7617 | 0.0125 | 0.0128 | 0.0238 | 0.0163 | 1.29 |
| Se a | 0.3317 | 0.5000 | 0.6815 | 0.0105 | 0.0132 | 0.0282 | 0.0173 | 1.37 |
| Se a | 0.3929 | 0.0000 | 0.7235 | 0.0108 | 0.0117 | 0.0170 | 0.0132 | 1.04 |
| Se a | 0.2680 | 0.0000 | 0.6881 | 0.0104 | 0.0109 | 0.0156 | 0.0123 | 0.97 |
| Se a | 0.3876 | 0.5000 | 0.2052 | 0.0105 | 0.0113 | 0.0227 | 0.0148 | 1.17 |
| Se a | 0.0794 | 0.0000 | 0.8910 | 0.0105 | 0.0133 | 0.0256 | 0.0165 | 1.30 |
| Se a | 0.1364 | 0.0000 | 0.4136 | 0.0109 | 0.0127 | 0.0240 | 0.0159 | 1.25 |
| Se a | 0.0160 | 0.5000 | 0.8950 | 0.0105 | 0.0108 | 0.0148 | 0.0120 | 0.95 |
| Se a | 0.1404 | 0.5000 | 0.9200 | 0.0107 | 0.0123 | 0.0160 | 0.0130 | 1.03 |
| Sb a | 0.3623 | 0.0000 | 0.0164 | 0.0114 | 0.0122 | 0.0179 | 0.0138 | 1.09 |
| Sb a | 0.1112 | 0.5000 | 0.2229 | 0.0122 | 0.0126 | 0.0215 | 0.0154 | 1.22 |

| T (K) | Mean U of S | Mean U of Cl | Mean U of Zn | Mean U of Se | Mean U of Sb |
| --- | --- | --- | --- | --- | --- |
| 0 | 0.0026 | 0.0043 | 0.0025 | 0.0020 | 0.0018 |
| 100 | 0.0050 | 0.0095 | 0.0059 | 0.0052 | 0.0051 |
| 200 | 0.0085 | 0.0175 | 0.0109 | 0.0097 | 0.0098 |
| 300 | 0.0123 | 0.0258 | 0.0161 | 0.0144 | 0.0146 |
| 400 | 0.0162 | 0.0342 | 0.0214 | 0.0191 | 0.0194 |
| 600 | 0.0240 | 0.0511 | 0.0319 | 0.0285 | 0.0291 |
| 900 | 0.0358 | 0.0765 | 0.0478 | 0.0427 | 0.0436 |

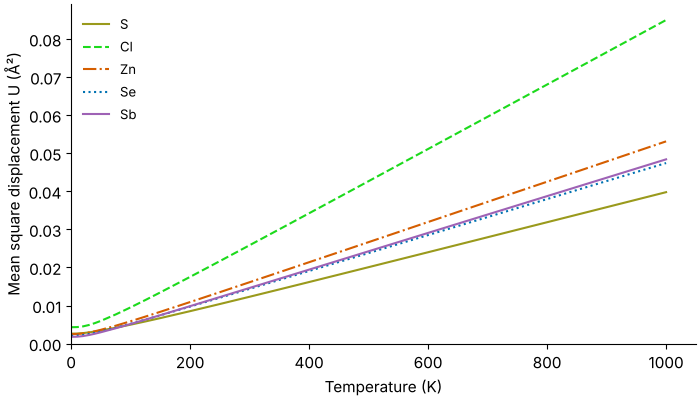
The harmonic mean square displacement along one direction in S318, averaged over directions and over each element's atoms. What remains at 0 K is zero-point motion.

#### The strongest X-ray line, worked through

For 8 0 0, d = 6.9848 Å, so 2θ = 12.66° and sin θ/λ = 0.0716 per Å. Each element's sum is over its atoms in the calculated cell of 28, and holds their phases and thermal factors.

| Element | f (electrons) | Sum, real part | Imaginary part |
| --- | --- | --- | --- |
| S | 14.99 | 1.958 | −0.325 |
| Cl | 16.03 | −4.865 | −1.185 |
| Zn | 28.85 | 2.413 | −0.719 |
| Se | 32.60 | 3.043 | 2.529 |
| Sb | 48.90 | 1.560 | −1.225 |

Adding f times each sum gives |F| = 197.7 electrons. The line's strength is |F|² times the number of equivalent reflections, 2, times the Lorentz and polarisation factor (1 + cos²2θ)/(sin²θ·cos θ) = 161.5. Neutrons have the same form without the factor 1 + cos²2θ.

#### Lines

From 2θ = 3.1° to 70°, 213 distinct reflections reach 1% of the strongest for X-rays or for neutrons. These are the 150 strongest. Reflections that overlap are listed apart.

| h k l | d (Å) | 2θ (°) | Equivalents | X-ray F (electrons) | X-ray strength (strongest = 100) | Neutron F (fm) | Neutron strength (strongest = 100) |
| --- | --- | --- | --- | --- | --- | --- | --- |
| 2 0 0 | 27.9391 | 3.16 | 2 | 6.8 | 1.9 | 1.6 | 1.0 |
| 4 0 0 | 13.9696 | 6.32 | 2 | 81.9 | 69.7 | 5.2 | 2.7 |
| 8 0 0 | 6.9848 | 12.66 | 2 | 197.7 | 100.0 | 6.4 | 1.0 |
| 0 0 1 | 6.4005 | 13.82 | 2 | 71.0 | 10.8 | 10.4 | 2.3 |
| 2 0 −1 | 6.2817 | 14.09 | 2 | 42.0 | 3.6 | 8.0 | 1.3 |
| 2 0 1 | 6.1968 | 14.28 | 2 | 60.4 | 7.3 | 14.1 | 4.0 |
| 4 0 −1 | 5.8889 | 15.03 | 2 | 97.6 | 17.2 | 14.6 | 3.8 |
| 4 0 1 | 5.7511 | 15.39 | 2 | 61.1 | 6.4 | 15.7 | 4.3 |
| 6 0 −1 | 5.3536 | 16.55 | 2 | 79.5 | 9.4 | 4.2 | 0.3 |
| 6 0 1 | 5.1995 | 17.04 | 2 | 53.0 | 3.9 | 13.9 | 2.7 |
| 8 0 −1 | 4.7941 | 18.49 | 2 | 53.6 | 3.4 | 13.1 | 2.1 |
| 12 0 0 | 4.6565 | 19.04 | 2 | 105.4 | 12.3 | 39.7 | 17.9 |
| 8 0 1 | 4.6471 | 19.08 | 2 | 36.4 | 1.5 | 23.4 | 6.2 |
| 10 0 −1 | 4.2761 | 20.76 | 2 | 73.8 | 5.1 | 23.2 | 5.2 |
| 10 0 1 | 4.1456 | 21.42 | 2 | 40.8 | 1.5 | 14.7 | 2.0 |
| 1 1 0 | 3.9033 | 22.76 | 4 | 39.8 | 2.4 | 10.0 | 1.6 |
| 3 1 0 | 3.8293 | 23.21 | 4 | 79.5 | 9.3 | 17.7 | 4.9 |
| 12 0 −1 | 3.8227 | 23.25 | 2 | 166.8 | 20.5 | 34.6 | 9.2 |
| 12 0 1 | 3.7106 | 23.96 | 2 | 114.3 | 9.0 | 16.2 | 1.9 |
| 5 1 0 | 3.6930 | 24.08 | 4 | 111.4 | 17.0 | 34.1 | 16.7 |
| 7 1 0 | 3.5135 | 25.33 | 4 | 121.4 | 18.1 | 44.7 | 26.1 |
| 16 0 0 | 3.4924 | 25.48 | 2 | 257.2 | 40.1 | 83.9 | 45.5 |
| 14 0 −1 | 3.4353 | 25.92 | 2 | 169.5 | 16.8 | 33.9 | 7.2 |
| 1 1 −1 | 3.3357 | 26.70 | 4 | 94.6 | 9.8 | 23.0 | 6.3 |
| 9 1 0 | 3.3103 | 26.91 | 4 | 139.7 | 21.1 | 47.4 | 26.2 |
| 3 1 1 | 3.2768 | 27.19 | 4 | 163.0 | 28.1 | 45.6 | 23.7 |
| 0 0 2 | 3.2002 | 27.86 | 2 | 104.6 | 5.5 | 33.6 | 6.2 |
| 2 0 −2 | 3.1907 | 27.94 | 2 | 318.7 | 50.7 | 98.9 | 53.0 |
| 2 0 2 | 3.1683 | 28.14 | 2 | 216.4 | 23.0 | 61.2 | 20.0 |
| 16 0 −1 | 3.1068 | 28.71 | 2 | 141.3 | 9.4 | 45.8 | 10.8 |
| 11 1 0 | 3.0999 | 28.78 | 4 | 109.0 | 11.1 | 26.1 | 7.0 |
| 7 1 1 | 3.0622 | 29.14 | 4 | 326.9 | 97.5 | 99.9 | 100.0 |
| 6 0 −2 | 3.0560 | 29.20 | 2 | 143.1 | 9.3 | 30.3 | 4.6 |
| 16 0 1 | 3.0262 | 29.49 | 2 | 54.0 | 1.3 | 44.9 | 9.9 |
| 6 0 2 | 2.9979 | 29.78 | 2 | 30.5 | 0.4 | 24.2 | 2.8 |
| 9 1 −1 | 2.9605 | 30.16 | 4 | 78.0 | 5.2 | 50.7 | 24.1 |
| 9 1 1 | 2.9205 | 30.59 | 4 | 73.9 | 4.5 | 16.6 | 2.5 |
| 13 1 0 | 2.8935 | 30.88 | 4 | 75.7 | 4.6 | 14.3 | 1.8 |
| 18 0 −1 | 2.8281 | 31.61 | 2 | 58.8 | 1.3 | 39.1 | 6.6 |
| 10 0 −2 | 2.8153 | 31.76 | 2 | 182.3 | 12.6 | 63.4 | 17.1 |
| 20 0 0 | 2.7939 | 32.01 | 2 | 132.3 | 6.5 | 38.9 | 6.3 |
| 11 1 1 | 2.7692 | 32.30 | 4 | 279.6 | 57.1 | 38.1 | 12.0 |
| 18 0 1 | 2.7595 | 32.42 | 2 | 68.5 | 1.7 | 27.4 | 3.1 |
| 10 0 2 | 2.7403 | 32.65 | 2 | 52.8 | 1.0 | 39.1 | 6.2 |
| 13 1 −1 | 2.6577 | 33.70 | 4 | 143.8 | 13.8 | 51.8 | 20.5 |
| 14 0 −2 | 2.5358 | 35.37 | 2 | 226.1 | 15.3 | 40.6 | 5.7 |
| 20 0 1 | 2.5317 | 35.43 | 2 | 132.1 | 5.2 | 32.5 | 3.7 |
| 17 1 0 | 2.5168 | 35.64 | 4 | 72.4 | 3.1 | 35.1 | 8.5 |
| 15 1 1 | 2.4662 | 36.40 | 4 | 154.1 | 13.4 | 27.0 | 4.8 |
| 14 0 2 | 2.4595 | 36.50 | 2 | 196.0 | 10.8 | 56.6 | 10.5 |
| 3 1 2 | 2.4479 | 36.68 | 4 | 154.6 | 13.2 | 26.5 | 4.6 |
| 5 1 2 | 2.4062 | 37.34 | 4 | 110.8 | 6.5 | 24.8 | 3.9 |
| 17 1 −1 | 2.3615 | 38.07 | 4 | 147.6 | 11.1 | 49.0 | 14.7 |
| 19 1 0 | 2.3509 | 38.25 | 4 | 82.9 | 3.5 | 23.3 | 3.3 |
| 7 1 2 | 2.3499 | 38.27 | 4 | 185.0 | 17.3 | 58.9 | 21.0 |
| 9 1 −2 | 2.3202 | 38.78 | 4 | 119.4 | 7.0 | 39.5 | 9.2 |
| 9 1 2 | 2.2819 | 39.46 | 4 | 37.3 | 0.7 | 20.1 | 2.3 |
| 18 0 −2 | 2.2639 | 39.78 | 2 | 346.7 | 27.8 | 79.8 | 17.9 |
| 11 1 −2 | 2.2481 | 40.08 | 4 | 75.2 | 2.6 | 24.7 | 3.4 |
| 21 1 0 | 2.2003 | 40.99 | 4 | 206.1 | 18.4 | 42.7 | 9.7 |
| 18 0 2 | 2.1942 | 41.10 | 2 | 129.9 | 3.6 | 25.8 | 1.8 |
| 19 1 1 | 2.1891 | 41.20 | 4 | 80.9 | 2.8 | 37.7 | 7.5 |
| 24 0 1 | 2.1663 | 41.66 | 2 | 80.6 | 1.4 | 40.9 | 4.3 |
| 2 0 3 | 2.1223 | 42.56 | 2 | 106.5 | 2.3 | 29.8 | 2.2 |
| 21 1 −1 | 2.0975 | 43.09 | 4 | 140.7 | 7.7 | 21.5 | 2.3 |
| 23 1 0 | 2.0640 | 43.83 | 4 | 229.5 | 19.6 | 70.5 | 23.6 |
| 26 0 −1 | 2.0569 | 43.99 | 2 | 17.6 | 0.1 | 30.1 | 2.1 |
| 15 1 2 | 2.0401 | 44.37 | 4 | 57.1 | 1.2 | 20.7 | 2.0 |
| 22 0 −2 | 2.0205 | 44.82 | 2 | 88.8 | 1.4 | 41.8 | 4.0 |
| 17 1 −2 | 2.0017 | 45.26 | 4 | 57.6 | 1.2 | 25.5 | 2.9 |
| 22 0 2 | 1.9599 | 46.29 | 2 | 137.0 | 3.1 | 39.2 | 3.3 |
| 0 2 0 | 1.9564 | 46.37 | 2 | 537.2 | 47.4 | 176.8 | 67.2 |
| 23 1 1 | 1.9493 | 46.55 | 4 | 149.5 | 7.3 | 43.5 | 8.1 |
| 25 1 0 | 1.9408 | 46.77 | 4 | 261.5 | 22.0 | 100.3 | 42.7 |
| 14 0 −3 | 1.9065 | 47.66 | 2 | 166.3 | 4.3 | 55.0 | 6.2 |
| 8 2 0 | 1.8839 | 48.27 | 4 | 150.8 | 6.8 | 10.2 | 0.4 |
| 19 1 2 | 1.8724 | 48.58 | 4 | 74.4 | 1.6 | 27.4 | 3.0 |
| 25 1 −1 | 1.8715 | 48.61 | 4 | 233.1 | 16.0 | 57.4 | 13.1 |
| 1 1 3 | 1.8704 | 48.64 | 4 | 191.6 | 10.8 | 57.7 | 13.2 |
| 3 1 −3 | 1.8689 | 48.68 | 4 | 124.2 | 4.5 | 47.7 | 9.0 |
| 14 0 3 | 1.8576 | 49.00 | 2 | 298.9 | 12.9 | 107.7 | 22.7 |
| 16 0 −3 | 1.8465 | 49.31 | 2 | 103.9 | 1.5 | 40.3 | 3.2 |
| 5 1 3 | 1.8392 | 49.52 | 4 | 125.9 | 4.5 | 59.2 | 13.5 |
| 7 1 −3 | 1.8348 | 49.65 | 4 | 278.8 | 21.9 | 80.2 | 24.7 |
| 27 1 0 | 1.8294 | 49.80 | 4 | 84.5 | 2.0 | 47.1 | 8.5 |
| 7 1 3 | 1.8126 | 50.30 | 4 | 158.8 | 6.9 | 59.7 | 13.4 |
| 26 0 −2 | 1.8106 | 50.36 | 2 | 145.5 | 2.9 | 47.3 | 4.2 |
| 9 1 −3 | 1.8071 | 50.46 | 4 | 137.9 | 5.2 | 47.3 | 8.3 |
| 12 2 0 | 1.8037 | 50.56 | 4 | 69.2 | 1.3 | 32.4 | 3.9 |
| 18 0 −3 | 1.7845 | 51.15 | 2 | 178.9 | 4.2 | 77.3 | 10.9 |
| 9 1 3 | 1.7798 | 51.29 | 4 | 315.4 | 26.0 | 99.4 | 35.9 |
| 11 1 −3 | 1.7733 | 51.49 | 4 | 212.5 | 11.7 | 78.9 | 22.4 |
| 26 0 2 | 1.7589 | 51.95 | 2 | 123.8 | 1.9 | 38.1 | 2.6 |
| 23 1 −2 | 1.7559 | 52.04 | 4 | 98.7 | 2.5 | 37.8 | 5.1 |
| 27 1 1 | 1.7463 | 52.35 | 4 | 146.4 | 5.3 | 43.4 | 6.6 |
| 32 0 0 | 1.7462 | 52.35 | 2 | 245.3 | 7.5 | 76.7 | 10.3 |
| 12 2 −1 | 1.7416 | 52.50 | 4 | 125.4 | 3.9 | 32.7 | 3.7 |
| 18 0 3 | 1.7332 | 52.78 | 2 | 88.5 | 1.0 | 50.7 | 4.5 |
| 29 1 0 | 1.7286 | 52.93 | 4 | 141.2 | 4.8 | 54.4 | 10.2 |
| 23 1 2 | 1.7139 | 53.42 | 4 | 253.7 | 15.3 | 83.2 | 23.5 |
| 16 2 0 | 1.7068 | 53.65 | 4 | 187.5 | 8.3 | 78.1 | 20.6 |
| 14 2 −1 | 1.7001 | 53.89 | 4 | 128.2 | 3.8 | 30.6 | 3.1 |
| 15 1 −3 | 1.6922 | 54.16 | 4 | 176.9 | 7.2 | 63.6 | 13.5 |
| 29 1 −1 | 1.6807 | 54.56 | 4 | 223.9 | 11.4 | 72.9 | 17.4 |
| 25 1 −2 | 1.6798 | 54.59 | 4 | 130.2 | 3.8 | 61.9 | 12.6 |
| 32 0 1 | 1.6714 | 54.89 | 2 | 202.4 | 4.6 | 64.5 | 6.8 |
| 0 2 2 | 1.6692 | 54.96 | 4 | 76.4 | 1.3 | 30.2 | 3.0 |
| 2 2 −2 | 1.6679 | 55.01 | 4 | 238.2 | 12.6 | 89.4 | 25.9 |
| 2 2 2 | 1.6646 | 55.13 | 4 | 155.7 | 5.4 | 54.1 | 9.5 |
| 22 0 −3 | 1.6594 | 55.32 | 2 | 113.7 | 1.4 | 36.9 | 2.2 |
| 16 2 −1 | 1.6555 | 55.46 | 4 | 103.1 | 2.3 | 39.3 | 4.9 |
| 6 2 −2 | 1.6477 | 55.74 | 4 | 108.0 | 2.5 | 29.2 | 2.7 |
| 16 2 1 | 1.6430 | 55.92 | 4 | 34.0 | 0.2 | 38.4 | 4.7 |
| 25 1 2 | 1.6399 | 56.03 | 4 | 76.8 | 1.3 | 31.2 | 3.1 |
| 18 2 −1 | 1.6089 | 57.21 | 4 | 39.7 | 0.3 | 33.9 | 3.5 |
| 17 1 3 | 1.6085 | 57.22 | 4 | 17.5 | 0.1 | 27.9 | 2.4 |
| 27 1 −2 | 1.6075 | 57.27 | 4 | 93.5 | 1.8 | 42.3 | 5.4 |
| 10 2 −2 | 1.6066 | 57.30 | 4 | 135.9 | 3.7 | 55.1 | 9.2 |
| 20 2 0 | 1.6026 | 57.46 | 4 | 93.1 | 1.7 | 30.6 | 2.8 |
| 0 0 4 | 1.6001 | 57.55 | 2 | 100.0 | 1.0 | 37.9 | 2.2 |
| 19 1 −3 | 1.5999 | 57.56 | 4 | 43.5 | 0.4 | 34.8 | 3.7 |
| 10 2 2 | 1.5923 | 57.86 | 4 | 35.8 | 0.3 | 31.8 | 3.0 |
| 30 0 2 | 1.5883 | 58.02 | 2 | 140.6 | 2.0 | 47.5 | 3.4 |
| 27 1 2 | 1.5697 | 58.78 | 4 | 91.0 | 1.6 | 56.3 | 9.3 |
| 36 0 0 | 1.5522 | 59.51 | 2 | 117.5 | 1.3 | 45.2 | 2.9 |
| 8 0 4 | 1.5492 | 59.63 | 2 | 117.2 | 1.3 | 42.5 | 2.6 |
| 14 2 −2 | 1.5490 | 59.64 | 4 | 180.6 | 6.0 | 41.6 | 5.0 |
| 20 2 1 | 1.5481 | 59.68 | 4 | 101.3 | 1.9 | 29.9 | 2.5 |
| 29 1 −2 | 1.5391 | 60.07 | 4 | 127.4 | 3.0 | 47.3 | 6.3 |
| 26 0 −3 | 1.5384 | 60.10 | 2 | 70.0 | 0.4 | 37.8 | 2.0 |
| 14 2 2 | 1.5311 | 60.41 | 4 | 155.2 | 4.3 | 54.4 | 8.3 |
| 33 1 −1 | 1.5202 | 60.89 | 4 | 95.1 | 1.6 | 31.0 | 2.7 |
| 23 1 −3 | 1.5035 | 61.64 | 4 | 89.9 | 1.4 | 36.0 | 3.5 |
| 26 0 3 | 1.4910 | 62.21 | 2 | 93.1 | 0.7 | 50.3 | 3.4 |
| 34 0 −2 | 1.4809 | 62.69 | 2 | 68.8 | 0.4 | 43.2 | 2.5 |
| 18 2 −2 | 1.4803 | 62.72 | 4 | 276.1 | 12.6 | 75.6 | 15.2 |
| 3 1 −4 | 1.4798 | 62.74 | 4 | 86.7 | 1.2 | 31.0 | 2.5 |
| 16 0 −4 | 1.4722 | 63.10 | 2 | 144.1 | 1.7 | 52.1 | 3.6 |
| 5 1 4 | 1.4627 | 63.56 | 4 | 128.7 | 2.7 | 9.1 | 0.2 |
| 24 2 1 | 1.4520 | 64.08 | 4 | 58.2 | 0.5 | 33.8 | 2.9 |
| 34 0 2 | 1.4437 | 64.49 | 2 | 143.6 | 1.6 | 60.2 | 4.6 |
| 31 1 2 | 1.4410 | 64.63 | 4 | 77.3 | 0.9 | 28.3 | 2.0 |
| 2 2 3 | 1.4385 | 64.76 | 4 | 86.6 | 1.2 | 27.6 | 1.9 |
| 9 1 4 | 1.4313 | 65.12 | 4 | 103.3 | 1.6 | 36.9 | 3.4 |
| 22 2 −2 | 1.4055 | 66.47 | 4 | 72.1 | 0.8 | 36.1 | 3.2 |
| 40 0 0 | 1.3970 | 66.93 | 2 | 136.3 | 1.3 | 41.3 | 2.1 |
| 22 2 2 | 1.3846 | 67.60 | 4 | 107.0 | 1.6 | 33.1 | 2.6 |
| 30 0 3 | 1.3819 | 67.76 | 2 | 241.2 | 4.1 | 84.8 | 8.5 |
| 14 2 −3 | 1.3654 | 68.69 | 4 | 129.0 | 2.3 | 48.4 | 5.5 |
| 14 2 3 | 1.3471 | 69.76 | 4 | 232.7 | 7.2 | 95.9 | 21.0 |

### Limits

As a test, six supercells were drawn from the harmonic phonons' own distribution of displacements, with zero-point motion. This is the rms force that the harmonic constants miss in them, as a share of the whole, at the first of 100, 300 and 600 K where it passes 40%. The test's supercell is smaller than the phonons', and has harmonic constants of its own. A large share need not shift an element's mean frequency much.

| T (K) | All atoms of S318 | S | Cl | Zn | Se | Sb |
| --- | --- | --- | --- | --- | --- | --- |
| 600 | 36% | 33% | 43% | 39% | 29% | 29% |

Texture, absorption, anomalous scattering and diffuse scattering are left out. For Cl in S318 43% of the rms force isn't harmonic at 600 K, so that element's motion is rough from there. No separate long-range electric term is added to the phonons, so the splitting of longitudinal from transverse optical modes is missing at Γ and rough near it.

## Local structure and the atoms' vibrations of polymorph S318

The phonons here are calculated in the learned interatomic potential that was used for the structure search.

Total scattering and X-ray absorption fine structure see distances between atoms, blurred by vibration. Neighbours tend to move together, so the blur is less than their separate motions would give. For two atoms joined by the unit vector d, the mean square relative displacement is σ² = d·U₁·d + d·U₂·d − 2⟨(d·u₁)(d·u₂)⟩, where U is an atom's own mean square displacement and the last term is summed over all the phonons with their phases.

### Polymorph S318

The phonons are the learned potential's, from a supercell of 1624 atoms and a mesh of 20×12×2 wave vectors. Distances are those of its static structure, with no thermal expansion.

#### Near contacts

Each row is a set of contacts that symmetry makes equal, in the first shell of its two elements. Two elements are listed if their shortest distance is within 1.25 times the larger of their nearest-neighbour distances. A shell ends at the widest gap in their distances that begins within 1.35 times the shortest. σ² is in Å². The last column is the share of the two atoms' separate motion at 300 K that their moving together removes.

| Pair | Length (Å) | In the primitive cell | σ² at 20 K | σ² at 100 K | σ² at 200 K | σ² at 300 K | σ² at 450 K | σ² at 600 K | Correlation |
| --- | --- | --- | --- | --- | --- | --- | --- | --- | --- |
| Zn–S | 2.321 | 1 | 0.0026 | 0.0029 | 0.0037 | 0.0049 | 0.0068 | 0.0088 | 85% |
| Zn–S | 2.321 | 1 | 0.0027 | 0.0029 | 0.0037 | 0.0049 | 0.0068 | 0.0089 | 85% |
| Zn–S | 2.343 | 2 | 0.0028 | 0.0030 | 0.0040 | 0.0053 | 0.0074 | 0.0096 | 80% |
| Zn–S | 2.345 | 2 | 0.0028 | 0.0030 | 0.0040 | 0.0053 | 0.0075 | 0.0097 | 80% |
| Zn–S | 2.346 | 1 | 0.0028 | 0.0030 | 0.0040 | 0.0052 | 0.0074 | 0.0096 | 78% |
| Zn–S | 2.349 | 1 | 0.0028 | 0.0030 | 0.0040 | 0.0053 | 0.0074 | 0.0097 | 78% |
| Zn–Cl | 2.287 | 1 | 0.0027 | 0.0029 | 0.0037 | 0.0049 | 0.0069 | 0.0089 | 87% |
| Zn–Cl | 2.294 | 1 | 0.0027 | 0.0029 | 0.0038 | 0.0050 | 0.0071 | 0.0092 | 84% |
| Zn–Cl | 2.294 | 1 | 0.0027 | 0.0029 | 0.0038 | 0.0051 | 0.0071 | 0.0093 | 86% |
| Zn–Cl | 2.296 | 1 | 0.0027 | 0.0029 | 0.0038 | 0.0051 | 0.0072 | 0.0093 | 84% |
| Zn–Cl | 2.311 | 1 | 0.0028 | 0.0030 | 0.0040 | 0.0054 | 0.0076 | 0.0099 | 84% |
| Zn–Cl | 2.312 | 2 | 0.0028 | 0.0031 | 0.0041 | 0.0054 | 0.0077 | 0.0100 | 83% |
| Zn–Cl | 2.315 | 1 | 0.0029 | 0.0031 | 0.0041 | 0.0055 | 0.0078 | 0.0102 | 85% |
| Zn–Cl | 2.319 | 2 | 0.0029 | 0.0031 | 0.0042 | 0.0056 | 0.0080 | 0.0104 | 82% |
| Zn–Cl | 2.348 | 1 | 0.0031 | 0.0035 | 0.0048 | 0.0066 | 0.0094 | 0.0123 | 82% |
| Zn–Cl | 2.349 | 1 | 0.0031 | 0.0035 | 0.0048 | 0.0066 | 0.0094 | 0.0123 | 82% |
| Zn–Se | 2.408 | 2 | 0.0021 | 0.0024 | 0.0034 | 0.0047 | 0.0067 | 0.0088 | 81% |
| Zn–Se | 2.408 | 2 | 0.0021 | 0.0024 | 0.0034 | 0.0047 | 0.0067 | 0.0088 | 81% |
| Zn–Se | 2.425 | 1 | 0.0022 | 0.0025 | 0.0036 | 0.0050 | 0.0072 | 0.0094 | 88% |
| Zn–Se | 2.428 | 2 | 0.0022 | 0.0025 | 0.0035 | 0.0048 | 0.0070 | 0.0091 | 82% |
| Zn–Se | 2.429 | 2 | 0.0022 | 0.0025 | 0.0035 | 0.0049 | 0.0070 | 0.0092 | 82% |
| Zn–Se | 2.434 | 1 | 0.0022 | 0.0026 | 0.0038 | 0.0052 | 0.0075 | 0.0099 | 89% |
| Zn–Se | 2.441 | 1 | 0.0022 | 0.0025 | 0.0036 | 0.0050 | 0.0072 | 0.0095 | 79% |
| Zn–Se | 2.441 | 1 | 0.0022 | 0.0025 | 0.0036 | 0.0050 | 0.0072 | 0.0095 | 79% |
| Zn–Se | 2.443 | 1 | 0.0022 | 0.0025 | 0.0037 | 0.0050 | 0.0073 | 0.0095 | 82% |
| Zn–Se | 2.445 | 1 | 0.0022 | 0.0026 | 0.0037 | 0.0051 | 0.0073 | 0.0096 | 82% |
| Zn–Se | 2.458 | 1 | 0.0023 | 0.0027 | 0.0040 | 0.0056 | 0.0081 | 0.0107 | 82% |
| Zn–Se | 2.461 | 1 | 0.0024 | 0.0028 | 0.0041 | 0.0057 | 0.0082 | 0.0108 | 83% |
| Zn–Se | 2.467 | 2 | 0.0024 | 0.0028 | 0.0041 | 0.0056 | 0.0082 | 0.0107 | 79% |
| Zn–Se | 2.469 | 2 | 0.0024 | 0.0028 | 0.0041 | 0.0057 | 0.0082 | 0.0108 | 80% |
| Sb–Se | 2.558 | 1 | 0.0015 | 0.0017 | 0.0023 | 0.0031 | 0.0044 | 0.0058 | 88% |
| Sb–Se | 2.558 | 1 | 0.0015 | 0.0017 | 0.0023 | 0.0032 | 0.0045 | 0.0059 | 89% |
| Sb–Se | 2.661 | 2 | 0.0019 | 0.0023 | 0.0034 | 0.0048 | 0.0069 | 0.0091 | 82% |
| Sb–Se | 2.663 | 2 | 0.0019 | 0.0023 | 0.0035 | 0.0049 | 0.0071 | 0.0094 | 84% |
| Sb–Se | 3.290 | 2 | 0.0034 | 0.0064 | 0.0116 | 0.0171 | 0.0254 | 0.0337 | 39% |
| Sb–Se | 3.309 | 2 | 0.0035 | 0.0068 | 0.0124 | 0.0182 | 0.0270 | 0.0360 | 40% |

Where a shell is narrow, a measurement sees its thermal σ² and the static variance of its lengths added together. By kind, and split at any gap of over 0.2 Å, these are:

| Pair | Contacts in the primitive cell | Mean length (Å) | Static variance (Å²) | Thermal σ² at 20 K (Å²) | At 300 K | Range of lengths (Å) | Range of σ² at 300 K |
| --- | --- | --- | --- | --- | --- | --- | --- |
| Zn–S | 8 | 2.339 | 0.0001 | 0.0027 | 0.0052 | 2.321 to 2.349 | 0.0049 to 0.0053 |
| Zn–Cl | 12 | 2.313 | 0.0004 | 0.0029 | 0.0055 | 2.287 to 2.349 | 0.0049 to 0.0066 |
| Zn–Se | 20 | 2.438 | 0.0004 | 0.0022 | 0.0051 | 2.408 to 2.469 | 0.0047 to 0.0057 |
| Sb–Se from 2.56 Å | 6 | 2.627 | 0.0024 | 0.0018 | 0.0043 | 2.558 to 2.663 | 0.0031 to 0.0049 |
| Sb–Se from 3.29 Å | 4 | 3.300 | 0.0001 | 0.0034 | 0.0176 | 3.290 to 3.309 | 0.0171 to 0.0182 |

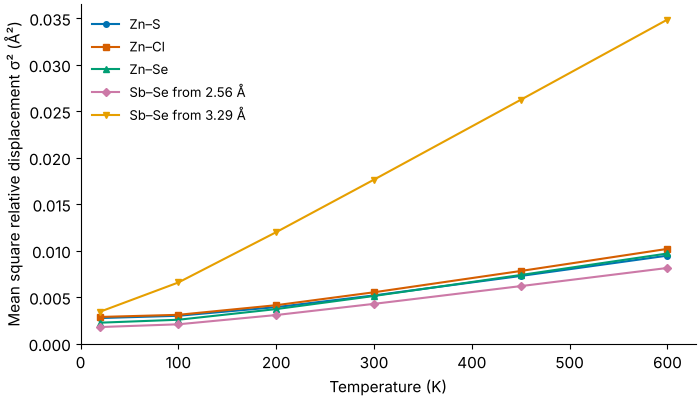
The mean σ² of each kind of near contact in S318. A stiff bond has a small value that rises slowly.

#### Pair distribution

Every pair within 13.5 Å adds a Gaussian of variance σ² at its distance. With ρᵢⱼ(r) the pairs of two elements per Å and per atom, each counted from both of its atoms, ρ the atoms per Å³ and w an element's weight, G(r) = Σ wᵢ·wⱼ·ρᵢⱼ(r)/(⟨w⟩²·r) − 4πr·ρ. Here ρ = 1/24.793. For X-rays w is taken as the atomic number, and for neutrons it is the natural element's scattering length in pymatgen's table. At 300 K, in 1/Å²:

| r (Å) | X-rays | neutrons |
| --- | --- | --- |
| 1.20 | −0.61 | −0.61 |
| 1.30 | −0.66 | −0.66 |
| 1.40 | −0.71 | −0.71 |
| 1.50 | −0.76 | −0.76 |
| 1.60 | −0.81 | −0.81 |
| 1.70 | −0.86 | −0.86 |
| 1.80 | −0.91 | −0.91 |
| 1.90 | −0.96 | −0.96 |
| 2.00 | −1.01 | −1.01 |
| 2.10 | −1.04 | −1.02 |
| 2.20 | −0.54 | −0.25 |
| 2.30 | 1.42 | 1.95 |
| 2.40 | 3.38 | 2.81 |
| 2.50 | 2.06 | 1.13 |
| 2.60 | 0.54 | −0.38 |
| 2.70 | −0.24 | −0.87 |
| 2.80 | −1.25 | −1.34 |
| 2.90 | −1.46 | −1.46 |
| 3.00 | −1.47 | −1.50 |
| 3.10 | −1.37 | −1.47 |
| 3.20 | −1.15 | −1.36 |
| 3.30 | −0.96 | −1.21 |
| 3.40 | −0.86 | −1.00 |
| 3.50 | −0.58 | −0.55 |
| 3.60 | 0.03 | 0.33 |
| 3.70 | 1.09 | 1.66 |
| 3.80 | 2.79 | 3.22 |
| 3.90 | 3.89 | 3.84 |
| 4.00 | 2.85 | 2.66 |
| 4.10 | 0.82 | 0.91 |
| 4.20 | −0.50 | −0.10 |
| 4.30 | −0.79 | −0.28 |
| 4.40 | −0.37 | 0.05 |
| 4.50 | 0.28 | 0.43 |
| 4.60 | 0.58 | 0.43 |
| 4.70 | 0.18 | −0.06 |
| 4.80 | −0.62 | −0.75 |
| 4.90 | −1.23 | −1.25 |
| 5.00 | −1.46 | −1.43 |
| 5.10 | −1.44 | −1.36 |
| 5.20 | −1.25 | −1.09 |
| 5.30 | −0.94 | −0.72 |
| 5.40 | −0.47 | −0.33 |
| 5.50 | 0.06 | 0.00 |
| 5.60 | 0.39 | 0.18 |
| 5.70 | 0.36 | 0.16 |
| 5.80 | 0.18 | 0.12 |
| 5.90 | 0.30 | 0.25 |
| 6.00 | 0.61 | 0.37 |
| 6.10 | 0.48 | 0.08 |
| 6.20 | −0.17 | −0.48 |
| 6.30 | −0.67 | −0.73 |
| 6.40 | −0.71 | −0.51 |
| 6.50 | −0.50 | −0.09 |
| 6.60 | −0.09 | 0.36 |
| 6.70 | 0.38 | 0.66 |
| 6.80 | 0.46 | 0.58 |
| 6.90 | 0.02 | 0.16 |
| 7.00 | −0.52 | −0.27 |
| 7.10 | −0.72 | −0.44 |
| 7.20 | −0.49 | −0.24 |
| 7.30 | 0.22 | 0.37 |
| 7.40 | 1.24 | 1.22 |
| 7.50 | 1.83 | 1.65 |
| 7.60 | 1.57 | 1.31 |
| 7.70 | 1.03 | 0.72 |
| 7.80 | 0.70 | 0.32 |
| 7.90 | 0.41 | 0.04 |
| 8.00 | 0.08 | −0.16 |

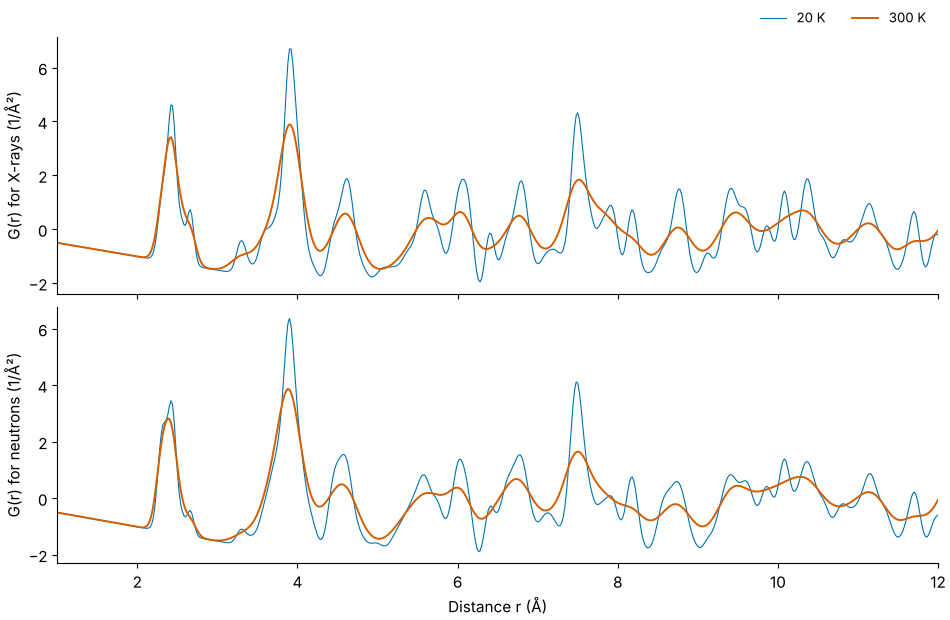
The reduced pair distribution function of S318 at 20 and 300 K, weighted for X-rays and for neutrons. The peaks' widths come from harmonic vibration alone, with no instrument's blur.

#### Kinetic energies and isotopes

An atom's kinetic energy K is half of its share of every mode's energy, and its mean force constant is its mass times its mean square angular frequency. K exceeds the classical 3kT/2 by an amount that, when hot, goes as the force constant over the mass, so among one element's sites the stiffest draws the heavy isotopes most. Modes too soft to count elsewhere are given their classical energy here. For a nominal isotope one unit heavier than the element's mean mass m, whether or not it has one, ln β = (K/kT − 3/2)/(m + 1), to first order in the mass. For the first site below at 300 K that is (44.968/25.852 − 1.5)/(32.06 + 1) = 7.24×10⁻³. Between two phases at equilibrium the difference of their 1000 ln β is the vibrational part of the fractionation, per thousand. In the heaviest elements the nucleus's size matters more.

| Element | Atoms | Nearest neighbour (Å) | K at 20 K (meV) | K at 300 K | K at 600 K | Force constant (N/m) | 1000 ln β at 300 K | At 600 K |
| --- | --- | --- | --- | --- | --- | --- | --- | --- |
| S | 1 | 2.321 | 26.113 | 44.968 | 80.738 | 163 | 7.24 | 1.86 |
| S | 1 | 2.321 | 26.054 | 44.939 | 80.723 | 162 | 7.21 | 1.85 |
| Cl | 1 | 2.319 | 15.823 | 41.434 | 78.907 | 76 | 2.82 | 0.72 |
| Cl | 1 | 2.294 | 15.388 | 41.385 | 78.883 | 75 | 2.77 | 0.70 |
| Cl | 1 | 2.287 | 16.031 | 41.597 | 78.993 | 81 | 2.99 | 0.76 |
| Cl | 1 | 2.312 | 15.910 | 41.497 | 78.940 | 78 | 2.89 | 0.73 |
| Cl | 1 | 2.296 | 15.364 | 41.368 | 78.874 | 75 | 2.75 | 0.70 |
| Cl | 1 | 2.294 | 15.816 | 41.517 | 78.951 | 79 | 2.91 | 0.74 |
| Zn | 1 | 2.287 | 13.834 | 40.976 | 78.675 | 117 | 1.28 | 0.33 |
| Zn | 1 | 2.348 | 14.107 | 40.862 | 78.612 | 110 | 1.21 | 0.31 |
| Zn | 1 | 2.434 | 14.168 | 40.845 | 78.603 | 109 | 1.20 | 0.30 |
| Zn | 1 | 2.294 | 14.255 | 40.978 | 78.675 | 117 | 1.28 | 0.33 |
| Zn | 1 | 2.315 | 14.332 | 40.976 | 78.672 | 116 | 1.28 | 0.33 |
| Zn | 1 | 2.294 | 13.900 | 41.003 | 78.689 | 118 | 1.30 | 0.33 |
| Zn | 1 | 2.349 | 14.141 | 40.873 | 78.617 | 111 | 1.22 | 0.31 |
| Zn | 1 | 2.296 | 14.218 | 40.965 | 78.668 | 116 | 1.27 | 0.32 |
| Zn | 1 | 2.311 | 14.354 | 40.984 | 78.676 | 117 | 1.29 | 0.33 |
| Zn | 1 | 2.425 | 14.284 | 40.884 | 78.623 | 111 | 1.23 | 0.31 |
| Se | 1 | 2.408 | 13.765 | 40.790 | 78.575 | 128 | 0.97 | 0.25 |
| Se | 1 | 2.469 | 14.336 | 40.871 | 78.615 | 133 | 1.01 | 0.26 |
| Se | 1 | 2.429 | 15.571 | 41.200 | 78.783 | 154 | 1.17 | 0.30 |
| Se | 1 | 2.445 | 13.829 | 40.690 | 78.522 | 121 | 0.92 | 0.23 |
| Se | 1 | 2.408 | 13.816 | 40.805 | 78.583 | 129 | 0.98 | 0.25 |
| Se | 1 | 2.443 | 13.558 | 40.629 | 78.492 | 118 | 0.90 | 0.23 |
| Se | 1 | 2.428 | 15.594 | 41.208 | 78.787 | 155 | 1.18 | 0.30 |
| Se | 1 | 2.467 | 14.356 | 40.873 | 78.617 | 133 | 1.01 | 0.26 |
| Sb | 1 | 2.558 | 11.206 | 40.201 | 78.276 | 139 | 0.45 | 0.11 |
| Sb | 1 | 2.558 | 11.069 | 40.184 | 78.267 | 138 | 0.44 | 0.11 |

### Limits

As a test, six supercells were drawn from the harmonic phonons' own distribution of displacements, with zero-point motion. This is the rms force that the harmonic constants miss in them, as a share of the whole, at the first of 100, 300 and 600 K where it passes 40%. The test's supercell is smaller than the phonons', and has harmonic constants of its own. A large share need not shift an element's mean frequency much.

| T (K) | All atoms of S318 | S | Cl | Zn | Se | Sb |
| --- | --- | --- | --- | --- | --- | --- |
| 600 | 36% | 33% | 43% | 39% | 29% | 29% |

The motion is harmonic, so the peaks are symmetric. These values have no error bar of their own. For Cl in S318 43% of the rms force isn't harmonic at 600 K, so that element's motion is rough from there. No separate long-range electric term is added to the phonons, so the splitting of longitudinal from transverse optical modes is missing at Γ and rough near it.

## Optical properties of Zn5SbSe4SCl3 in polymorph S318

It is one ordered structure, in space group Cm.

#### Set-up

The cell has 28 atoms, and these vectors in Å, which fix the axes x, y and z and all fractional coordinates: a₁ = (0.0000, 3.9018, 0.0000); a₂ = (-0.2447, 0.0000, 6.3839); a₃ = (27.7967, -1.9509, 0.1617). The ground state is that of r²SCAN+rVV10 in VASP, at 600 eV on a 5×3×1 mesh, with 252 valence electrons.

```
       N       E                     dE             d eps       ncg     rms          rms(c)
DAV:   1    -0.324242186803E+03   -0.32424E+03   -0.72156E+00  4136   0.353E+01    0.342E+00
DAV:   2    -0.324070971057E+03    0.17122E+00   -0.21709E+00  3488   0.338E+01    0.158E+00
DAV:   3    -0.324135530751E+03   -0.64560E-01   -0.68017E-01  4384   0.144E+01    0.111E+00
DAV:   4    -0.324147196298E+03   -0.11666E-01   -0.17997E-01  4224   0.856E+00    0.434E-01
DAV:   5    -0.324157030943E+03   -0.98346E-02   -0.11219E-01  4664   0.276E+00    0.136E-01
DAV:   6    -0.324157342636E+03   -0.31169E-03   -0.91747E-03  4456   0.162E+00    0.755E-02
DAV:   7    -0.324157370659E+03   -0.28023E-04   -0.35818E-03  4408   0.666E-01    0.272E-02
DAV:   8    -0.324157365527E+03    0.51318E-05   -0.55880E-04  3928   0.342E-01    0.150E-02
DAV:   9    -0.324157377255E+03   -0.11728E-04   -0.12351E-04  3080   0.192E-01    0.779E-03
DAV:  10    -0.324157351745E+03    0.25511E-04   -0.23007E-05  2248   0.805E-02    0.208E-03
DAV:  11    -0.324157356068E+03   -0.43239E-05   -0.81138E-06  1752   0.572E-02
   1 F= -.32415736E+03 E0= -.32415736E+03  d E =-.903501E-12
```

Its density was then held while many empty bands were found on other meshes. ε₂ is the sum of the squared dipoles of all the vertical transitions at each energy, broadened by Gaussians of 0.1 eV, since tetrahedra need too much memory in so large a cell. This treats electrons and holes as independent, so it has no excitons, no local fields and no transitions that need a phonon. These are the optical run's main settings.

```
ENCUT = 600
NBANDS = 326
ISMEAR = 0
SIGMA = 0.1
METAGGA = R2SCAN
LUSE_VDW = True
BPARAM = 11.95
CPARAM = 0.0093
ICHARG = 11
LOPTICS = True
OMEGAMAX = 120
NEDOS = 12001
CSHIFT = 1e-06
```

#### Convergence

Both meshes are moved off Γ by half a step, along each axis that has more than one point. A point that lies right on a light band's edge gives that edge too much weight, and here the edge is at Γ.

On the 6×4×1 mesh VASP's real part begins with the static tensor:

```
  frequency dependent      REAL DIELECTRIC FUNCTION (independent particle, no local field effects) density-density
     E(ev)        X           Y           Z
    0.000000    5.367838    6.098735    5.827485
```

On the 8×5×2 mesh VASP's real part begins with the static tensor:

```
  frequency dependent      REAL DIELECTRIC FUNCTION (independent particle, no local field effects) density-density
     E(ev)        X           Y           Z
    0.000000    5.368707    6.230537    5.835344
```

| Mesh | Distinct points | Bands | Complete to (eV) | Least direct gap (eV) | ε₁(0) along x | Along y | Along z | Mean |
| --- | --- | --- | --- | --- | --- | --- | --- | --- |
| 6×4×1 | 12 | 336 | 23.96 | 2.260 | 5.367 | 6.097 | 5.827 | 5.764 |
| 8×5×2 | 40 | 336 | 23.82 | 2.078 | 5.368 | 6.230 | 5.835 | 5.811 |

A run is complete up to its top band's lowest level, measured from the valence top. VASP rounds the number of bands up to suit its processors, so two meshes can have unlike numbers. The finer mesh is the one used from here on. As a check, the static limit was also summed directly from the dipoles at the mesh's points, as ε = 1 + (8π e²/V) Σ w r²/ΔE, where r² is the squared dipole as a mean over x, y and z, with e² = 14.400 eV Å, V = 692.54 Å³ and w each point's weight with its spins. That gives 5.810, against 5.812 from VASP. Up to 21 eV, where both runs are complete, this sum is 5.720 on the coarser mesh and 5.767 on the finer. The table shows how this sum and the oscillator strengths build up with the transitions' energy.

| Up to (eV) | ε₁(0) so far | Electrons' worth of strength |
| --- | --- | --- |
| 3 | 1.307 | 1.09 |
| 4 | 2.003 | 5.47 |
| 5 | 2.786 | 13.48 |
| 6 | 3.547 | 25.16 |
| 7 | 4.118 | 37.20 |
| 8 | 4.567 | 49.83 |
| 9 | 4.911 | 62.26 |
| 10 | 5.156 | 73.31 |
| 12 | 5.458 | 91.46 |
| 14 | 5.601 | 103.33 |
| 16 | 5.676 | 111.79 |
| 18 | 5.723 | 118.58 |
| 20 | 5.755 | 124.22 |
| 22 | 5.776 | 128.88 |
| 24 | 5.789 | 132.40 |
| 26 | 5.797 | 134.87 |
| 28 | 5.802 | 136.45 |
| 30 | 5.804 | 137.44 |
| all | 5.810 | 143.25 |

A complete set of bands would give about the cell's 252 electrons, so 109 are missing, all in transitions above 23.82 eV. One electron's strength at the energy ΔE adds (4π e² ħ²/mV)/ΔE² = 1.99 eV²/ΔE² to the static permittivity. So the permittivity here is too low, by at most 109 × 1.99/23.82² = 0.38, and by less as far as those transitions lie higher.

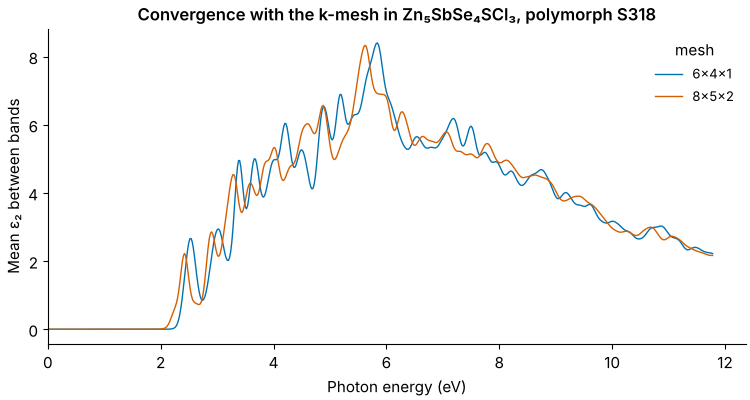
The mean ε₂ of transitions between bands on each k-mesh, as calculated, with no shift and no further smoothing.

#### The gap

The band edges were sought on the finer mesh and in a further run at the held density, at Γ and at the band edges' own points. These are VASP's levels in eV round the gap, where the edges and the least direct gap lie.

```
 k-point     2 :       0.0000    0.0000    0.0000
  band No.  band energies     occupation
    125       1.9915      2.00000
    126       2.1302      2.00000
    127       3.9172      0.00000
    128       4.1078      0.00000
```

So r²SCAN+rVV10 has the valence top at Γ and the conduction bottom at Γ, and its gap is 3.9172 − 2.1302 = 1.787 eV. The least direct gap is 1.787 eV, at Γ.

A semilocal functional tends to make gaps too narrow, so the levels were calculated again in the hybrid HSE06. A gap needs fewer k-points than a spectrum does. It was run at 500 eV on a 4×3×1 mesh, with the band edges' own points added at no weight where the mesh lacks them. r²SCAN was run first with the same settings and no rVV10, to give the starting orbitals and a gap to compare with.

```
 k-point     1 :       0.0000    0.0000    0.0000
  band No.  band energies     occupation
    125       2.0075      2.00000
    126       2.1459      2.00000
    127       3.9591      0.00000
    128       4.1457      0.00000
```

Its gap is 3.9591 − 2.1459 = 1.813 eV, and its least direct gap among these few points 1.813 eV. The hybrid then took these settings and cycles.

```
ENCUT = 500
NBANDS = 144
GGA = PE
LHFCALC = True
HFSCREEN = 0.20787
PRECFOCK = Fast
```

```
       N       E                     dE             d eps       ncg     rms          rms(c)
DAV:   1    -0.108295921004E+03   -0.10830E+03   -0.34470E+00  4008   0.456E+01    0.183E+00
DAV:   2    -0.108442100449E+03   -0.14618E+00   -0.14833E+00  4000   0.709E+00    0.172E+00
DAV:   3    -0.108436581436E+03    0.55190E-02   -0.79005E-02  3344   0.449E+00    0.140E+00
DAV:   4    -0.108435449428E+03    0.11320E-02   -0.30311E-02  2952   0.175E+00    0.107E+00
DAV:   5    -0.108435710761E+03   -0.26133E-03   -0.11406E-02  3344   0.806E-01    0.794E-01
DAV:   6    -0.108435635544E+03    0.75217E-04   -0.85815E-04  1380   0.500E-01    0.601E-01
DAV:   7    -0.108435542717E+03    0.92827E-04   -0.48327E-04  1332   0.403E-01
   1 F= -.10843554E+03 E0= -.10843554E+03  d E =-.177329E-14
```

These are its levels at every point that was run.

```
 k-point     1 :       0.0000    0.0000    0.0000
  band No.  band energies     occupation
    125       1.6864      2.00000
    126       1.8379      2.00000
    127       4.1055      0.00000
    128       4.2961      0.00000
 k-point     2 :       0.2500    0.0000    0.0000
  band No.  band energies     occupation
    125       1.3885      2.00000
    126       1.5112      2.00000
    127       5.0329      0.00000
    128       5.2539      0.00000
 k-point     3 :       0.5000    0.0000    0.0000
  band No.  band energies     occupation
    125       0.5933      2.00000
    126       0.6885      2.00000
    127       4.9857      0.00000
    128       5.1995      0.00000
 k-point     4 :       0.0000    0.3333    0.0000
  band No.  band energies     occupation
    125       1.5252      2.00000
    126       1.6908      2.00000
    127       4.2554      0.00000
    128       4.4260      0.00000
 k-point     5 :       0.2500    0.3333    0.0000
  band No.  band energies     occupation
    125       1.3336      2.00000
    126       1.4594      2.00000
    127       4.7681      0.00000
    128       4.9955      0.00000
 k-point     6 :       0.5000    0.3333    0.0000
  band No.  band energies     occupation
    125       0.8445      2.00000
    126       0.9816      2.00000
    127       5.0224      0.00000
    128       5.1417      0.00000
 k-point     7 :      -0.2500    0.3333    0.0000
  band No.  band energies     occupation
    125       1.3335      2.00000
    126       1.4594      2.00000
    127       4.7681      0.00000
    128       4.9955      0.00000
```

The valence top lies at Γ and the conduction bottom at Γ, so the gap is 4.1055 − 1.8379 = 2.268 eV. Among these points the least direct gap is 2.268 eV, at Γ. At the same settings the hybrid thus changes the gap by +0.454 eV. Those settings, with no rVV10, a lower cutoff and fewer points, take the gap from r²SCAN+rVV10's 1.787 to 1.813 eV, which no error bar here covers. Against the gap of the spectrum's own bands, HSE06's lies 2.2676 − 1.7870 = 0.4806 eV higher. Moving all their empty levels up by that puts their least direct gap at 1.787 + 0.481 = 2.27 eV.

For an error bar both were run again on a 3×2×1 mesh. First r²SCAN, then HSE06:

```
 k-point     1 :       0.0000    0.0000    0.0000
  band No.  band energies     occupation
    125       2.0219      2.00000
    126       2.1538      2.00000
    127       3.9759      0.00000
    128       4.1545      0.00000
```

```
 k-point     1 :       0.0000    0.0000    0.0000
  band No.  band energies     occupation
    125       1.7003      2.00000
    126       1.8454      2.00000
    127       4.1336      0.00000
    128       4.3155      0.00000
```

Here the gaps are 3.9759 − 2.1538 = 1.822 eV and 4.1336 − 1.8454 = 2.288 eV, so the hybrid's change is +0.466 eV. HSE06's gaps on the two meshes differ by |2.2676 − 2.2882| = 0.0206 eV.

Heavy atoms' orbitals make up part of the band edges, so r²SCAN was also run with spinors and spin–orbit coupling, self-consistently on a 3×2×1 mesh with the band edges' own points added. These are the edges without the coupling, and then with it, where each level holds one electron.

```
 k-point     1 :       0.0000    0.0000    0.0000
  band No.  band energies     occupation
    125       2.0221      2.00000
    126       2.1539      2.00000
    127       3.9760      0.00000
    128       4.1546      0.00000
```

```
 k-point     1 :       0.0000    0.0000    0.0000
  band No.  band energies     occupation
    249       2.0871      1.00000
    250       2.0871      1.00000
    251       2.2152      1.00000
    252       2.2152      1.00000
    253       3.9428      0.00000
    254       3.9428      0.00000
    255       4.1204      0.00000
    256       4.1204      0.00000
```

The gap goes from 3.9760 − 2.1539 = 1.822 eV to 3.9428 − 2.2152 = 1.728 eV, a change of -0.095 eV. Added to HSE06's gap, that gives 2.17 eV. The spectrum below leaves the coupling out.

#### Which transitions are allowed

A transition's oscillator strength along an axis is f = ΔE |r|² / (ħ²/2m), with r the dipole between its two states, read from VASP's file WAVEDER. It is added up over degenerate levels, for one spin. ħ²/2m is 3.810 eV Å². Here and below, physical constants are CODATA's. V1 is the highest filled band and C1 the lowest empty one. Here a transition counts as allowed if f reaches 0.05 along some axis, as forbidden if it stays under 0.001, and as weak in between. These are the lowest at the points of the further run, among those from at most the 11 highest filled bands to at most the 7 lowest empty ones, with r²SCAN+rVV10's own energies.

At (-0.062, -0.1, 0.25):

| ΔE (eV) | From | To | r² along x, y, z (Å²) | f along x | f along y | f along z | Kind |
| --- | --- | --- | --- | --- | --- | --- | --- |
| 2.078 | V1 (Se p 72%) | C1 (Sb p 44%, Se p 21% and Se s 13%) | 0.0354, 0.0045, 0.0116 | 0.0193 | 0.0024 | 0.0063 | weak |
| 2.248 | V2 (Se p 75%) | C1 (Sb p 44%, Se p 21% and Se s 13%) | 0.5785, 0.0393, 0.1027 | 0.3413 | 0.0232 | 0.0606 | allowed |
| 2.255 | V1 (Se p 72%) | C2 (Sb p 43%, Se p 22% and Se s 13%) | 0.6843, 0.0337, 0.0963 | 0.4050 | 0.0200 | 0.0570 | allowed |
| 2.286 | V3 (Se p 76%) | C1 (Sb p 44%, Se p 21% and Se s 13%) | 0.0042, 0.0542, 0.0031 | 0.0025 | 0.0325 | 0.0019 | weak |
| 2.403 | V4 (Se p 74%) | C1 (Sb p 44%, Se p 21% and Se s 13%) | 0.0620, 0.3189, 0.7982 | 0.0391 | 0.2011 | 0.5034 | allowed |
| 2.425 | V2 (Se p 75%) | C2 (Sb p 43%, Se p 22% and Se s 13%) | 0.0002, 0.0207, 0.0419 | 0.0001 | 0.0132 | 0.0266 | weak |
| 2.464 | V3 (Se p 76%) | C2 (Sb p 43%, Se p 22% and Se s 13%) | 0.0344, 0.3165, 0.7653 | 0.0222 | 0.2047 | 0.4949 | allowed |
| 2.502 | V5 (Se p 72% and Zn d 11%) | C1 (Sb p 44%, Se p 21% and Se s 13%) | 0.0179, 0.0953, 0.0860 | 0.0118 | 0.0626 | 0.0564 | allowed |
| 2.580 | V4 (Se p 74%) | C2 (Sb p 43%, Se p 22% and Se s 13%) | 0.0253, 0.0374, 0.0074 | 0.0171 | 0.0253 | 0.0050 | weak |
| 2.600 | V6 (Se p 70% and Zn d 11%) | C1 (Sb p 44%, Se p 21% and Se s 13%) | 0.0302, 0.2655, 0.0237 | 0.0206 | 0.1812 | 0.0162 | allowed |
| 2.679 | V5 (Se p 72% and Zn d 11%) | C2 (Sb p 43%, Se p 22% and Se s 13%) | 0.0197, 0.2437, 0.0722 | 0.0139 | 0.1714 | 0.0507 | allowed |
| 2.696 | V1 (Se p 72%) | C3 (Zn s 27%, Sb p 21% and Se p 20%) | 0.0389, 0.0956, 0.0612 | 0.0275 | 0.0677 | 0.0433 | allowed |

At Γ:

| ΔE (eV) | From | To | r² along x, y, z (Å²) | f along x | f along y | f along z | Kind |
| --- | --- | --- | --- | --- | --- | --- | --- |
| 1.787 | V1 (Se p 76%) | C1 (Sb p 45%, Se s 16% and Se p 14%) | 0.0754, 0.0000, 0.0011 | 0.0353 | 0.0000 | 0.0005 | weak |
| 1.926 | V2 (Se p 77% and Zn d 12%) | C1 (Sb p 45%, Se s 16% and Se p 14%) | 0.0000, 0.0009, 0.0000 | 0.0000 | 0.0004 | 0.0000 | forbidden |
| 1.931 | V3 (Se p 79%) | C1 (Sb p 45%, Se s 16% and Se p 14%) | 0.4406, 0.0000, 0.8228 | 0.2234 | 0.0000 | 0.4171 | allowed |
| 1.978 | V1 (Se p 76%) | C2 (Sb p 43%, Se s 15%, Se p 14% and Zn s 11%) | 0.6169, 0.0000, 0.2794 | 0.3202 | 0.0000 | 0.1450 | allowed |
| 2.018 | V4 (Se p 72%) | C1 (Sb p 45%, Se s 16% and Se p 14%) | 0.0746, 0.0000, 0.3585 | 0.0395 | 0.0000 | 0.1899 | allowed |
| 2.055 | V5 (Se p 77% and Zn d 12%) | C1 (Sb p 45%, Se s 16% and Se p 14%) | 0.0000, 0.0289, 0.0000 | 0.0000 | 0.0156 | 0.0000 | weak |
| 2.116 | V2 (Se p 77% and Zn d 12%) | C2 (Sb p 43%, Se s 15%, Se p 14% and Zn s 11%) | 0.0000, 0.0203, 0.0000 | 0.0000 | 0.0113 | 0.0000 | weak |
| 2.122 | V3 (Se p 79%) | C2 (Sb p 43%, Se s 15%, Se p 14% and Zn s 11%) | 0.0008, 0.0000, 0.1171 | 0.0005 | 0.0000 | 0.0652 | allowed |
| 2.179 | V6 (Se p 70%) | C1 (Sb p 45%, Se s 16% and Se p 14%) | 0.2525, 0.0000, 1.1333 | 0.1444 | 0.0000 | 0.6480 | allowed |
| 2.208 | V4 (Se p 72%) | C2 (Sb p 43%, Se s 15%, Se p 14% and Zn s 11%) | 0.2101, 0.0000, 1.5254 | 0.1218 | 0.0000 | 0.8841 | allowed |
| 2.246 | V5 (Se p 77% and Zn d 12%) | C2 (Sb p 43%, Se s 15%, Se p 14% and Zn s 11%) | 0.0000, 0.0046, 0.0000 | 0.0000 | 0.0027 | 0.0000 | weak |
| 2.273 | V7 (Se p 70% and Zn d 14%) | C1 (Sb p 45%, Se s 16% and Se p 14%) | 0.0000, 0.1090, 0.0000 | 0.0000 | 0.0650 | 0.0000 | allowed |

The lowest transition, at Γ, goes from Se p 76% to Sb p 45%, Se s 16% and Se p 14%. It is weak, with f = 0.035 along x. The lowest allowed one at the points listed lies 0.144 eV higher, at Γ.

#### The spectrum

These are rows of VASP's imaginary part, every 0.1 eV and then every 0.5, on the 8×5×2 mesh, from just under the gap, before any shift.

```
  frequency dependent IMAGINARY DIELECTRIC FUNCTION (independent particle, no local field effects) density-density
     E(ev)      X         Y         Z
    1.500000    0.000000    0.000000    0.000000
    1.600000    0.000000    0.000000    0.000000
    1.700000    0.000000    0.000000    0.000000
    1.800000    0.000010    0.000003    0.000003
    1.900000    0.000991    0.000273    0.000312
    2.000000    0.014877    0.003684    0.004357
    2.100000    0.142821    0.014956    0.026550
    2.200000    0.926528    0.080510    0.188632
    2.300000    1.284590    0.230644    1.238864
    2.400000    1.507429    0.639156    4.214145
    2.500000    0.832985    0.981969    2.579025
    2.600000    0.239640    1.659231    0.478969
    2.700000    0.307057    1.602833    0.299476
    2.800000    0.457015    3.977649    0.629949
    2.900000    0.494644    7.173501    1.099445
    3.000000    0.487414    5.312788    0.910123
    3.100000    1.019200    4.737903    2.046289
    3.200000    1.662841    5.623601    4.137959
    3.300000    1.883790    6.754608    4.891620
    3.400000    1.622493    6.046098    3.158627
    3.500000    2.009082    6.832958    2.440639
    3.600000    3.021517    7.125407    2.738926
    3.700000    2.382014    5.689409    3.785845
    3.800000    2.343513    4.857331    6.622035
    3.900000    3.306491    4.400551    7.030442
    4.000000    4.472364    4.730732    6.694636
    4.100000    3.902751    4.667995    5.712107
    4.200000    3.168333    4.660913    5.405933
    4.300000    3.877238    4.992795    5.536068
    4.400000    4.854079    4.665630    5.555971
    4.500000    5.483893    5.814316    6.039602
    4.600000    4.756690    7.865088    5.444898
    4.700000    5.240659    7.558084    4.435850
    4.800000    6.021877    7.426433    4.834551
    4.900000    5.989151    8.499142    5.186205
    5.000000    5.284871    6.622348    4.369862
    5.100000    5.405309    5.054168    4.481787
    5.200000    5.920229    4.957791    5.453141
    5.300000    6.409157    4.692569    6.215347
    5.400000    7.182384    5.745193    6.220793
    5.500000    8.117032    7.493060    6.806463
    5.600000    7.306710    9.672347    7.805771
    5.700000    7.087657    8.405919    7.881267
    5.800000    7.085702    5.810799    7.995016
    5.900000    6.974035    4.791491    8.906994
    6.000000    7.152962    4.947106    8.363084
    6.100000    5.965134    5.154848    6.921064
    6.200000    5.624364    5.671868    6.913591
    6.300000    5.712933    6.162128    7.222141
    6.400000    5.319548    5.834402    6.245460
    6.500000    4.720483    5.944945    5.447589
    6.600000    4.908929    6.586838    5.337820
    6.700000    5.260827    6.248710    5.313479
    6.800000    5.376140    6.049576    5.117472
    6.900000    5.517290    6.053253    4.902687
    7.000000    6.099860    6.008617    5.000244
    7.100000    6.169078    5.753632    5.293573
    7.200000    5.801276    4.847532    5.362510
    7.300000    5.276888    4.894965    5.483308
    7.400000    5.173067    4.423630    5.758116
    7.500000    5.731307    4.190780    5.502354
    7.600000    5.744706    4.093279    5.241755
    7.700000    6.142675    4.425122    5.221867
    7.800000    6.464572    4.805112    5.085300
    7.900000    6.266943    4.420975    4.724895
    8.000000    6.038753    4.019202    4.611083
    8.100000    5.669110    4.298272    4.900061
    8.200000    5.410113    4.256537    4.927755
    8.300000    5.332775    4.009149    4.592998
    8.400000    5.183090    3.841147    4.354796
    8.500000    5.206964    3.953021    4.274862
    8.600000    5.181114    4.042288    4.345162
    8.700000    5.236912    3.849393    4.421559
    8.800000    5.346815    3.613517    4.363264
    8.900000    5.220367    3.595823    4.167119
    9.000000    4.856543    3.364729    3.949997
    9.100000    4.334786    3.262839    3.761950
    9.200000    4.195409    3.320693    3.838266
    9.300000    4.345789    3.418922    3.843745
    9.400000    4.395067    3.518206    3.812701
    9.500000    4.269174    3.441973    3.797410
    9.600000    4.003321    3.349756    3.766209
    9.700000    3.807375    3.247102    3.627464
    9.800000    3.605357    3.109988    3.364897
    9.900000    3.321886    3.033969    3.135124
   10.000000    2.990711    2.971900    2.945579
   10.100000    2.799778    2.915606    2.877669
   10.200000    2.704241    2.915213    2.961279
   10.300000    2.760203    2.897976    2.902476
   10.400000    2.726840    2.804335    2.759924
   10.500000    2.755034    2.826135    2.845679
   10.600000    2.877743    2.908683    3.040675
   10.700000    2.877715    3.094980    3.007683
   10.800000    2.771789    2.875300    2.833943
   10.900000    2.603628    2.574938    2.703995
   11.000000    2.639098    2.678993    2.768279
   11.100000    2.558597    2.773122    2.802114
   11.200000    2.409528    2.776615    2.678080
   11.300000    2.261085    2.587657    2.574643
   11.400000    2.149378    2.429578    2.524397
   11.500000    2.088591    2.377505    2.407577
   11.600000    2.110235    2.347035    2.267281
   11.700000    2.058300    2.333659    2.148546
   12.000000    1.850939    2.164027    1.969084
   12.500000    1.693441    1.614585    1.577541
   13.000000    1.473825    1.415466    1.322639
   13.500000    1.239598    1.221544    1.212431
   14.000000    1.060543    1.037657    1.066167
   14.500000    0.967264    0.903218    0.977312
   15.000000    0.892725    0.842439    0.908116
   15.500000    0.798066    0.763521    0.812523
   16.000000    0.690773    0.797625    0.746466
   16.500000    0.651463    0.669582    0.706786
   17.000000    0.609758    0.640930    0.614285
   17.500000    0.575328    0.578989    0.573071
   18.000000    0.546747    0.521440    0.530386
   18.500000    0.501918    0.522264    0.470968
   19.000000    0.455677    0.492142    0.432652
   19.500000    0.412422    0.470339    0.408929
   20.000000    0.398010    0.444180    0.377774
   20.500000    0.389830    0.394383    0.380327
   21.000000    0.345375    0.340475    0.353411
   21.500000    0.300342    0.323333    0.313639
   22.000000    0.275938    0.289003    0.281615
   22.500000    0.246993    0.273560    0.256348
   23.000000    0.239323    0.249589    0.240339
   23.500000    0.220106    0.225039    0.219517
```

Every transition under 30 eV was moved up by the 0.481 eV that brings the gap to HSE06's, with its dipole kept, and ε₁ was found again. That takes the mean static permittivity from 5.81 to 5.42, with principal values from 4.92 to 5.78.

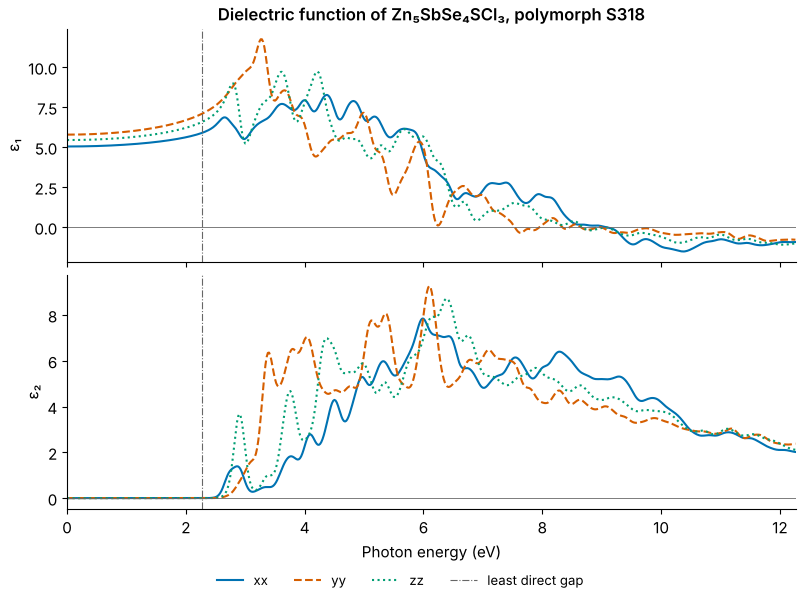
The real (top) and imaginary (bottom) diagonal parts of the dielectric tensor from independent transitions in r²SCAN+rVV10, moved up by 0.48 eV to HSE06's gap, smoothed by 0.05 eV.

The table gives the tensor that results, in the axes above, each value as a mean over 0.02 eV. The complex index is n + ik = √ε, the absorption coefficient is α = 4πk/λ, and the reflectance face on is |(√ε − 1)/(√ε + 1)|². In the table n, k and α are those of the mean of the tensor's diagonal, and R is the mean over its three principal polarisations.

| Energy (eV) | ε₁ xx | ε₁ yy | ε₁ zz | ε₁ xz | ε₂ xx | ε₂ yy | ε₂ zz | ε₂ xz | n | k | α (1/µm) | R (%) |
| --- | --- | --- | --- | --- | --- | --- | --- | --- | --- | --- | --- | --- |
| 0.0 | 5.04 | 5.78 | 5.44 | 0.25 | 0.00 | 0.00 | 0.00 | 0.00 | 2.329 | 0.000 | 0.00 | 15.9 |
| 0.5 | 5.07 | 5.83 | 5.48 | 0.26 | 0.00 | 0.00 | 0.00 | 0.00 | 2.336 | 0.000 | 0.00 | 16.0 |
| 1.0 | 5.16 | 5.96 | 5.60 | 0.28 | 0.00 | 0.00 | 0.00 | 0.00 | 2.361 | 0.000 | 0.00 | 16.4 |
| 1.3 | 5.25 | 6.10 | 5.71 | 0.30 | 0.00 | 0.00 | 0.00 | 0.00 | 2.385 | 0.000 | 0.00 | 16.7 |
| 1.4 | 5.28 | 6.16 | 5.76 | 0.31 | 0.00 | 0.00 | 0.00 | 0.00 | 2.395 | 0.000 | 0.00 | 16.8 |
| 1.5 | 5.32 | 6.23 | 5.82 | 0.32 | 0.00 | 0.00 | 0.00 | 0.00 | 2.406 | 0.000 | 0.00 | 17.0 |
| 1.6 | 5.37 | 6.30 | 5.88 | 0.34 | 0.00 | 0.00 | 0.00 | 0.00 | 2.418 | 0.000 | 0.00 | 17.2 |
| 1.7 | 5.42 | 6.38 | 5.94 | 0.35 | 0.00 | 0.00 | 0.00 | 0.00 | 2.432 | 0.000 | 0.00 | 17.4 |
| 1.8 | 5.48 | 6.47 | 6.02 | 0.37 | 0.00 | 0.00 | 0.00 | 0.00 | 2.447 | 0.000 | 0.00 | 17.6 |
| 1.9 | 5.54 | 6.57 | 6.11 | 0.39 | 0.00 | 0.00 | 0.00 | 0.00 | 2.464 | 0.000 | 0.00 | 17.8 |
| 2.0 | 5.62 | 6.68 | 6.21 | 0.42 | 0.00 | 0.00 | 0.00 | 0.00 | 2.484 | 0.000 | 0.00 | 18.1 |
| 2.1 | 5.70 | 6.81 | 6.32 | 0.45 | 0.00 | 0.00 | 0.00 | 0.00 | 2.506 | 0.000 | 0.00 | 18.4 |
| 2.2 | 5.80 | 6.96 | 6.46 | 0.49 | 0.00 | 0.00 | 0.00 | 0.00 | 2.531 | 0.000 | 0.00 | 18.7 |
| 2.3 | 5.93 | 7.14 | 6.62 | 0.54 | 0.00 | 0.00 | 0.00 | 0.00 | 2.561 | 0.000 | 0.00 | 19.2 |
| 2.4 | 6.09 | 7.34 | 6.83 | 0.61 | 0.00 | 0.00 | 0.00 | 0.00 | 2.599 | 0.000 | 0.00 | 19.7 |
| 2.5 | 6.34 | 7.59 | 7.10 | 0.71 | 0.02 | 0.00 | 0.01 | 0.00 | 2.648 | 0.002 | 0.05 | 20.3 |
| 2.6 | 6.81 | 7.91 | 7.54 | 0.91 | 0.24 | 0.02 | 0.04 | 0.03 | 2.724 | 0.018 | 0.48 | 21.3 |
| 2.7 | 6.87 | 8.32 | 8.29 | 1.23 | 1.10 | 0.10 | 0.27 | 0.22 | 2.799 | 0.087 | 2.39 | 22.3 |
| 2.8 | 6.34 | 8.85 | 9.43 | 1.66 | 1.29 | 0.28 | 1.79 | 1.01 | 2.871 | 0.195 | 5.52 | 23.2 |
| 2.9 | 5.80 | 9.29 | 7.13 | 0.31 | 1.51 | 0.73 | 4.42 | 2.28 | 2.751 | 0.404 | 11.86 | 23.6 |
| 3.0 | 5.39 | 9.75 | 4.74 | -0.98 | 0.62 | 1.15 | 1.91 | 0.83 | 2.584 | 0.237 | 7.20 | 19.9 |
| 3.1 | 6.02 | 9.92 | 6.05 | -0.29 | 0.23 | 1.70 | 0.37 | -0.04 | 2.711 | 0.141 | 4.44 | 21.0 |
| 3.2 | 6.43 | 11.08 | 7.09 | 0.22 | 0.34 | 1.76 | 0.31 | -0.08 | 2.867 | 0.140 | 4.55 | 22.9 |
| 3.3 | 6.65 | 12.21 | 7.85 | 0.53 | 0.48 | 4.93 | 0.77 | 0.09 | 3.004 | 0.343 | 11.46 | 25.1 |
| 3.4 | 6.84 | 8.87 | 7.93 | 0.56 | 0.47 | 6.90 | 1.06 | 0.20 | 2.850 | 0.493 | 16.99 | 24.9 |
| 3.5 | 7.37 | 7.65 | 8.87 | 0.91 | 0.54 | 4.90 | 0.98 | 0.12 | 2.847 | 0.376 | 13.34 | 24.4 |
| 3.6 | 7.77 | 8.49 | 9.94 | 1.37 | 1.18 | 4.90 | 2.47 | 0.76 | 2.994 | 0.477 | 17.39 | 26.1 |
| 3.7 | 7.59 | 8.66 | 9.13 | 0.95 | 1.76 | 5.85 | 4.61 | 1.64 | 2.987 | 0.681 | 25.55 | 27.1 |
| 3.8 | 7.25 | 7.34 | 6.77 | -0.10 | 1.87 | 6.76 | 4.68 | 1.68 | 2.785 | 0.797 | 30.68 | 26.2 |
| 3.9 | 7.48 | 6.96 | 6.53 | -0.34 | 1.55 | 6.10 | 2.72 | 0.77 | 2.719 | 0.636 | 25.13 | 24.2 |
| 4.0 | 8.14 | 6.57 | 7.85 | 0.22 | 2.26 | 7.10 | 2.49 | 0.69 | 2.830 | 0.698 | 28.31 | 26.2 |
| 4.1 | 7.35 | 4.80 | 8.72 | 0.15 | 2.99 | 6.91 | 2.80 | 0.86 | 2.748 | 0.770 | 32.01 | 26.3 |
| 4.2 | 7.20 | 4.27 | 10.03 | 0.33 | 2.24 | 5.33 | 4.27 | 0.80 | 2.770 | 0.712 | 30.32 | 25.6 |
| 4.3 | 8.11 | 4.84 | 8.94 | 0.42 | 2.47 | 4.75 | 6.96 | 1.14 | 2.827 | 0.836 | 36.42 | 26.6 |
| 4.4 | 8.39 | 5.28 | 6.80 | 0.31 | 3.58 | 4.44 | 6.92 | 1.31 | 2.763 | 0.902 | 40.21 | 26.4 |
| 4.5 | 7.34 | 5.51 | 5.78 | 0.18 | 4.55 | 4.81 | 6.64 | 1.65 | 2.683 | 0.994 | 45.34 | 26.4 |
| 4.6 | 6.50 | 5.49 | 5.28 | -0.23 | 3.64 | 4.57 | 5.50 | 1.69 | 2.560 | 0.892 | 41.60 | 24.4 |
| 4.7 | 7.40 | 5.94 | 5.70 | -0.27 | 3.21 | 4.77 | 5.50 | 1.74 | 2.657 | 0.845 | 40.27 | 25.2 |
| 4.8 | 7.96 | 5.79 | 5.43 | -0.58 | 4.06 | 4.93 | 5.44 | 1.98 | 2.683 | 0.897 | 43.62 | 26.0 |
| 4.9 | 7.76 | 6.54 | 5.58 | -1.14 | 5.09 | 4.71 | 5.67 | 2.24 | 2.741 | 0.941 | 46.74 | 27.1 |
| 5.0 | 6.57 | 7.46 | 4.79 | -2.16 | 5.36 | 6.26 | 5.99 | 1.67 | 2.726 | 1.076 | 54.55 | 28.8 |
| 5.1 | 6.74 | 6.01 | 4.16 | -1.86 | 4.77 | 8.02 | 5.27 | 0.66 | 2.635 | 1.143 | 59.06 | 28.2 |
| 5.2 | 7.00 | 4.64 | 4.68 | -1.39 | 5.44 | 7.41 | 4.37 | 0.77 | 2.584 | 1.111 | 58.54 | 27.1 |
| 5.3 | 6.34 | 4.76 | 5.30 | -1.72 | 6.07 | 7.72 | 5.04 | 1.11 | 2.627 | 1.195 | 64.21 | 28.7 |
| 5.4 | 5.55 | 2.79 | 4.56 | -2.26 | 5.81 | 8.28 | 4.99 | 0.68 | 2.447 | 1.299 | 71.09 | 29.3 |
| 5.5 | 5.70 | 1.73 | 5.09 | -2.27 | 5.25 | 6.13 | 4.28 | 0.13 | 2.330 | 1.121 | 62.49 | 26.4 |
| 5.6 | 6.12 | 2.81 | 5.98 | -2.22 | 5.52 | 5.03 | 4.65 | -0.26 | 2.457 | 1.032 | 58.55 | 25.2 |
| 5.7 | 6.18 | 3.38 | 6.19 | -1.99 | 6.01 | 4.89 | 5.66 | -0.73 | 2.537 | 1.088 | 62.87 | 26.0 |
| 5.8 | 6.06 | 4.45 | 5.66 | -1.55 | 6.49 | 4.76 | 6.25 | -0.86 | 2.582 | 1.129 | 66.39 | 26.6 |
| 5.9 | 5.89 | 5.42 | 5.56 | -1.43 | 7.39 | 6.04 | 6.24 | -0.79 | 2.671 | 1.227 | 73.39 | 28.6 |
| 6.0 | 4.45 | 5.27 | 5.77 | -1.36 | 8.05 | 7.97 | 6.97 | -0.93 | 2.684 | 1.428 | 86.84 | 31.3 |
| 6.1 | 3.67 | 2.74 | 5.06 | -1.32 | 7.22 | 9.81 | 7.96 | -1.05 | 2.548 | 1.635 | 101.06 | 33.3 |
| 6.2 | 3.57 | -0.07 | 4.09 | -1.08 | 7.13 | 7.78 | 7.81 | -1.30 | 2.293 | 1.651 | 103.76 | 33.3 |
| 6.3 | 3.15 | 0.25 | 4.11 | -0.89 | 7.05 | 5.51 | 8.27 | -1.36 | 2.224 | 1.562 | 99.71 | 31.4 |
| 6.4 | 2.91 | 1.46 | 2.66 | -0.50 | 7.05 | 4.74 | 8.88 | -1.55 | 2.193 | 1.571 | 101.92 | 30.1 |
| 6.5 | 1.94 | 2.17 | 1.29 | -0.12 | 7.02 | 5.01 | 8.09 | -1.21 | 2.091 | 1.604 | 105.67 | 30.5 |
| 6.6 | 1.69 | 2.45 | 1.29 | -0.30 | 5.74 | 5.19 | 6.73 | -1.00 | 1.996 | 1.475 | 98.66 | 28.3 |
| 6.7 | 2.24 | 2.66 | 1.75 | -0.18 | 5.69 | 5.83 | 7.05 | -1.26 | 2.097 | 1.476 | 100.26 | 28.5 |
| 6.8 | 1.98 | 2.02 | 0.75 | 0.10 | 5.62 | 6.11 | 7.11 | -1.07 | 2.008 | 1.564 | 107.79 | 29.9 |
| 6.9 | 1.84 | 1.89 | 0.29 | 0.07 | 5.20 | 5.81 | 6.05 | -0.98 | 1.895 | 1.501 | 104.95 | 28.7 |
| 7.0 | 2.29 | 2.12 | 0.72 | 0.24 | 4.72 | 6.12 | 5.39 | -1.02 | 1.921 | 1.407 | 99.85 | 26.8 |
| 7.1 | 2.76 | 1.45 | 1.04 | 0.38 | 4.99 | 6.61 | 5.33 | -0.78 | 1.957 | 1.442 | 103.78 | 27.8 |
| 7.2 | 2.75 | 0.92 | 1.01 | 0.28 | 5.30 | 6.13 | 5.28 | -0.68 | 1.917 | 1.453 | 106.06 | 28.0 |
| 7.3 | 2.66 | 0.89 | 1.05 | 0.38 | 5.36 | 6.09 | 5.08 | -0.75 | 1.904 | 1.447 | 107.08 | 27.8 |
| 7.4 | 2.87 | 0.57 | 1.26 | 0.52 | 5.63 | 6.02 | 4.88 | -0.53 | 1.910 | 1.443 | 108.20 | 28.0 |
| 7.5 | 2.46 | 0.26 | 1.55 | 0.42 | 6.16 | 6.00 | 5.06 | -0.40 | 1.916 | 1.498 | 113.90 | 29.0 |
| 7.6 | 1.83 | -0.44 | 1.46 | 0.38 | 6.13 | 5.59 | 5.32 | -0.37 | 1.831 | 1.551 | 119.47 | 30.3 |
| 7.7 | 1.47 | -0.19 | 1.33 | 0.43 | 5.70 | 4.75 | 5.36 | -0.40 | 1.762 | 1.495 | 116.64 | 29.1 |
| 7.8 | 1.59 | -0.12 | 1.30 | 0.58 | 5.21 | 4.89 | 5.55 | -0.24 | 1.763 | 1.479 | 116.89 | 28.8 |
| 7.9 | 2.11 | -0.20 | 0.86 | 0.53 | 5.28 | 4.33 | 5.76 | 0.10 | 1.750 | 1.463 | 117.15 | 28.7 |
| 8.0 | 1.98 | 0.15 | 0.48 | 0.03 | 5.77 | 4.18 | 5.44 | 0.29 | 1.742 | 1.472 | 119.39 | 28.5 |
| 8.1 | 1.87 | 0.44 | 0.46 | -0.27 | 5.76 | 4.11 | 5.24 | -0.21 | 1.739 | 1.449 | 118.94 | 27.9 |
| 8.2 | 1.78 | 0.64 | 0.34 | 0.04 | 6.25 | 4.53 | 5.20 | -0.52 | 1.779 | 1.498 | 124.50 | 28.7 |
| 8.3 | 1.11 | 0.14 | 0.12 | 0.36 | 6.45 | 4.79 | 5.01 | -0.42 | 1.716 | 1.578 | 132.74 | 30.5 |
| 8.4 | 0.63 | -0.21 | 0.16 | 0.33 | 6.22 | 4.30 | 4.68 | -0.21 | 1.622 | 1.561 | 132.93 | 30.5 |
| 8.5 | 0.29 | 0.15 | 0.40 | 0.34 | 5.97 | 4.03 | 4.66 | -0.19 | 1.609 | 1.518 | 130.80 | 29.2 |
| 8.6 | 0.13 | 0.16 | 0.31 | 0.32 | 5.59 | 4.34 | 4.96 | -0.09 | 1.607 | 1.544 | 134.54 | 29.9 |
| 8.7 | 0.18 | -0.16 | -0.10 | 0.26 | 5.41 | 4.22 | 4.87 | -0.04 | 1.551 | 1.559 | 137.47 | 30.6 |
| 8.8 | 0.08 | -0.18 | -0.23 | 0.15 | 5.31 | 3.96 | 4.53 | -0.05 | 1.499 | 1.535 | 136.88 | 30.3 |
| 8.9 | 0.12 | -0.03 | -0.13 | 0.18 | 5.17 | 3.84 | 4.34 | -0.21 | 1.489 | 1.494 | 134.74 | 29.3 |
| 9.0 | 0.06 | 0.02 | -0.05 | 0.35 | 5.21 | 3.98 | 4.26 | -0.13 | 1.499 | 1.496 | 136.47 | 29.3 |
| 9.1 | -0.02 | -0.22 | 0.00 | 0.29 | 5.18 | 4.03 | 4.37 | -0.03 | 1.491 | 1.517 | 139.92 | 29.9 |
| 9.2 | -0.10 | -0.40 | -0.19 | 0.31 | 5.24 | 3.79 | 4.41 | -0.07 | 1.459 | 1.536 | 143.20 | 30.6 |
| 9.3 | -0.41 | -0.32 | -0.39 | 0.36 | 5.35 | 3.59 | 4.33 | 0.05 | 1.426 | 1.551 | 146.18 | 31.1 |
| 9.4 | -0.83 | -0.35 | -0.51 | 0.29 | 5.16 | 3.57 | 4.13 | 0.13 | 1.371 | 1.563 | 148.93 | 31.8 |
| 9.5 | -1.11 | -0.34 | -0.54 | 0.19 | 4.76 | 3.32 | 3.90 | 0.14 | 1.301 | 1.535 | 147.80 | 31.7 |
| 9.6 | -1.01 | -0.14 | -0.38 | 0.21 | 4.28 | 3.29 | 3.76 | 0.11 | 1.284 | 1.470 | 143.02 | 30.2 |
| 9.7 | -0.73 | -0.08 | -0.34 | 0.24 | 4.23 | 3.33 | 3.86 | 0.19 | 1.312 | 1.450 | 142.59 | 29.5 |
| 9.8 | -0.77 | -0.07 | -0.44 | 0.15 | 4.37 | 3.45 | 3.84 | 0.33 | 1.320 | 1.473 | 146.26 | 30.0 |
| 9.9 | -0.98 | -0.22 | -0.49 | -0.08 | 4.38 | 3.52 | 3.81 | 0.35 | 1.300 | 1.501 | 150.65 | 30.9 |
| 10.0 | -1.24 | -0.37 | -0.59 | -0.23 | 4.20 | 3.41 | 3.78 | 0.14 | 1.252 | 1.517 | 153.72 | 31.9 |
| 10.1 | -1.31 | -0.40 | -0.73 | -0.13 | 3.95 | 3.33 | 3.75 | 0.00 | 1.215 | 1.513 | 154.92 | 32.4 |
| 10.2 | -1.38 | -0.48 | -0.93 | -0.10 | 3.79 | 3.22 | 3.59 | 0.01 | 1.167 | 1.514 | 156.53 | 33.1 |
| 10.3 | -1.49 | -0.48 | -0.99 | -0.13 | 3.57 | 3.10 | 3.32 | -0.06 | 1.115 | 1.493 | 155.86 | 33.3 |
| 10.4 | -1.54 | -0.44 | -0.94 | -0.03 | 3.24 | 3.01 | 3.09 | -0.12 | 1.070 | 1.456 | 153.52 | 33.2 |
| 10.5 | -1.39 | -0.42 | -0.81 | 0.01 | 2.94 | 2.96 | 2.92 | -0.08 | 1.048 | 1.404 | 149.43 | 32.1 |
| 10.6 | -1.21 | -0.40 | -0.64 | 0.03 | 2.77 | 2.91 | 2.89 | -0.06 | 1.050 | 1.360 | 146.15 | 30.8 |
| 10.7 | -0.98 | -0.37 | -0.62 | 0.00 | 2.71 | 2.92 | 2.98 | -0.04 | 1.069 | 1.342 | 145.59 | 29.9 |
| 10.8 | -0.90 | -0.43 | -0.71 | -0.02 | 2.77 | 2.88 | 2.86 | -0.10 | 1.057 | 1.340 | 146.69 | 29.9 |
| 10.9 | -0.85 | -0.37 | -0.55 | 0.07 | 2.71 | 2.79 | 2.75 | -0.15 | 1.055 | 1.305 | 144.19 | 28.8 |
| 11.0 | -0.73 | -0.31 | -0.42 | 0.16 | 2.78 | 2.84 | 2.90 | -0.09 | 1.095 | 1.298 | 144.66 | 27.9 |
| 11.1 | -0.81 | -0.30 | -0.58 | 0.15 | 2.89 | 2.95 | 3.06 | 0.01 | 1.108 | 1.338 | 150.50 | 29.0 |
| 11.2 | -0.94 | -0.55 | -0.78 | 0.10 | 2.86 | 3.09 | 2.97 | 0.06 | 1.076 | 1.384 | 157.06 | 31.0 |
| 11.3 | -1.04 | -0.79 | -0.83 | 0.06 | 2.73 | 2.79 | 2.79 | 0.05 | 1.006 | 1.378 | 157.79 | 32.1 |
| 11.4 | -0.98 | -0.59 | -0.74 | 0.04 | 2.60 | 2.57 | 2.71 | 0.07 | 0.991 | 1.324 | 152.96 | 30.7 |
| 11.5 | -1.00 | -0.49 | -0.73 | -0.03 | 2.64 | 2.71 | 2.79 | 0.05 | 1.018 | 1.332 | 155.28 | 30.4 |
| 11.6 | -1.11 | -0.61 | -0.88 | -0.02 | 2.53 | 2.78 | 2.79 | -0.03 | 0.992 | 1.361 | 160.04 | 32.0 |
| 11.7 | -1.14 | -0.79 | -0.98 | 0.03 | 2.38 | 2.76 | 2.65 | -0.02 | 0.949 | 1.367 | 162.10 | 33.2 |
| 11.8 | -1.09 | -0.89 | -0.97 | 0.02 | 2.23 | 2.54 | 2.56 | 0.00 | 0.909 | 1.345 | 160.84 | 33.4 |
| 11.9 | -1.03 | -0.82 | -1.04 | 0.00 | 2.13 | 2.42 | 2.51 | 0.01 | 0.889 | 1.324 | 159.75 | 33.3 |
| 12.0 | -0.93 | -0.79 | -1.10 | -0.03 | 2.10 | 2.37 | 2.38 | -0.01 | 0.875 | 1.306 | 158.82 | 33.0 |
| 12.1 | -0.93 | -0.78 | -1.09 | -0.02 | 2.11 | 2.34 | 2.24 | -0.05 | 0.861 | 1.295 | 158.79 | 33.1 |
| 12.2 | -0.94 | -0.76 | -1.04 | 0.01 | 2.04 | 2.34 | 2.13 | -0.05 | 0.849 | 1.279 | 158.19 | 33.0 |
| 12.5 | -0.90 | -1.07 | -1.02 | 0.02 | 1.83 | 2.14 | 1.95 | -0.08 | 0.780 | 1.267 | 160.53 | 34.7 |
| 13.0 | -0.78 | -0.98 | -0.94 | 0.11 | 1.69 | 1.59 | 1.57 | -0.01 | 0.690 | 1.174 | 154.66 | 34.9 |
| 13.5 | -0.75 | -0.76 | -0.79 | 0.06 | 1.47 | 1.40 | 1.32 | 0.08 | 0.643 | 1.086 | 148.57 | 33.8 |
| 14.0 | -0.70 | -0.63 | -0.65 | 0.02 | 1.23 | 1.22 | 1.21 | 0.06 | 0.602 | 1.012 | 143.67 | 33.0 |
| 14.5 | -0.54 | -0.54 | -0.46 | 0.01 | 1.06 | 1.03 | 1.06 | 0.01 | 0.572 | 0.918 | 134.96 | 31.0 |
| 15.0 | -0.43 | -0.39 | -0.37 | 0.00 | 0.97 | 0.91 | 0.98 | 0.03 | 0.563 | 0.846 | 128.55 | 28.7 |
| 15.5 | -0.37 | -0.29 | -0.33 | -0.03 | 0.89 | 0.84 | 0.90 | 0.02 | 0.551 | 0.795 | 124.89 | 27.4 |
| 16.0 | -0.29 | -0.23 | -0.25 | -0.02 | 0.80 | 0.76 | 0.81 | 0.01 | 0.536 | 0.736 | 119.32 | 26.1 |
| 16.5 | -0.25 | -0.19 | -0.22 | 0.02 | 0.69 | 0.79 | 0.74 | -0.01 | 0.526 | 0.703 | 117.54 | 25.5 |
| 17.0 | -0.13 | -0.12 | -0.15 | 0.01 | 0.65 | 0.67 | 0.71 | 0.00 | 0.527 | 0.642 | 110.55 | 23.2 |
| 17.5 | -0.10 | -0.06 | -0.13 | 0.00 | 0.61 | 0.64 | 0.61 | 0.01 | 0.514 | 0.602 | 106.77 | 22.6 |
| 18.0 | -0.05 | -0.05 | -0.07 | 0.01 | 0.57 | 0.57 | 0.57 | 0.01 | 0.508 | 0.563 | 102.64 | 21.6 |
| 18.5 | 0.00 | 0.06 | -0.02 | 0.01 | 0.54 | 0.52 | 0.53 | 0.02 | 0.522 | 0.508 | 95.33 | 18.9 |
| 19.0 | 0.04 | 0.10 | 0.02 | -0.01 | 0.50 | 0.52 | 0.47 | 0.01 | 0.525 | 0.474 | 91.33 | 17.8 |
| 19.5 | 0.07 | 0.11 | 0.08 | 0.00 | 0.45 | 0.49 | 0.43 | 0.00 | 0.526 | 0.436 | 86.15 | 16.5 |
| 20.0 | 0.12 | 0.13 | 0.12 | 0.01 | 0.41 | 0.47 | 0.41 | 0.00 | 0.534 | 0.403 | 81.66 | 15.1 |
| 20.5 | 0.16 | 0.13 | 0.16 | 0.00 | 0.40 | 0.44 | 0.38 | 0.01 | 0.541 | 0.375 | 77.88 | 14.0 |
| 21.0 | 0.17 | 0.16 | 0.19 | 0.01 | 0.39 | 0.39 | 0.38 | 0.00 | 0.546 | 0.355 | 75.54 | 13.2 |
| 21.5 | 0.18 | 0.19 | 0.19 | 0.00 | 0.34 | 0.34 | 0.35 | 0.01 | 0.536 | 0.321 | 69.86 | 12.9 |
| 22.0 | 0.21 | 0.22 | 0.22 | 0.00 | 0.30 | 0.32 | 0.31 | 0.00 | 0.547 | 0.285 | 63.52 | 11.6 |
| 22.5 | 0.25 | 0.25 | 0.24 | 0.00 | 0.27 | 0.29 | 0.28 | 0.01 | 0.556 | 0.253 | 57.69 | 10.5 |
| 23.0 | 0.28 | 0.27 | 0.27 | 0.00 | 0.25 | 0.27 | 0.25 | 0.00 | 0.571 | 0.225 | 52.53 | 9.3 |
| 23.5 | 0.30 | 0.29 | 0.29 | 0.00 | 0.24 | 0.25 | 0.24 | 0.00 | 0.580 | 0.208 | 49.47 | 8.6 |
| 24.0 | 0.32 | 0.32 | 0.32 | 0.00 | 0.22 | 0.22 | 0.22 | 0.00 | 0.594 | 0.186 | 45.17 | 7.7 |

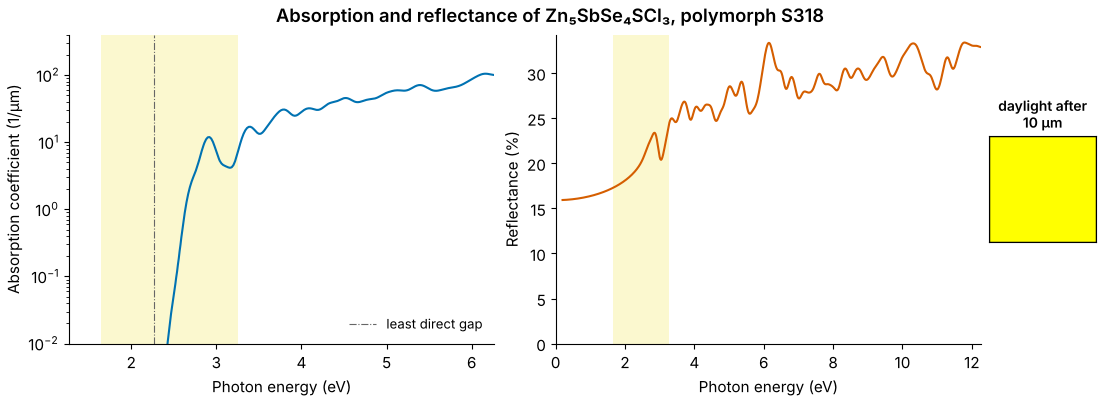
The absorption coefficient of the mean permittivity (left), and the reflectance face on as a mean over polarisations, smoothed by 0.05 eV (middle), moved up by 0.48 eV to HSE06's gap. Yellow marks the visible range. The square is the colour of daylight after 10 µm of the crystal, with no loss to reflection.

Daylight that has passed 10 µm of the crystal has the CIELAB coordinates L* 97, a* -21, b* 115, which is yellow. With no shift it has L* 41, a* 79, b* 71, which is red. Daylight and the eye are the CIE's standards, D65 and the observer of 1931.

These are the most prominent peaks of the mean ε₂ between bands below 12 eV, after smoothing by 0.1 eV. The shares are those of the transitions within 0.25 eV of each, by the shells on which they start and end.

| Energy (eV) | ε₂ | Largest shares |
| --- | --- | --- |
| 2.92 | 1.52 | Se p → Sb p 31% and Se p → Se p 17% |
| 5.32 | 6.10 | Se p → Zn s 13%, Se p → Se p 13% and Se p → Sb p 12% |
| 6.10 | 7.80 | Se p → Zn s 16% and Se p → Se p 9% |

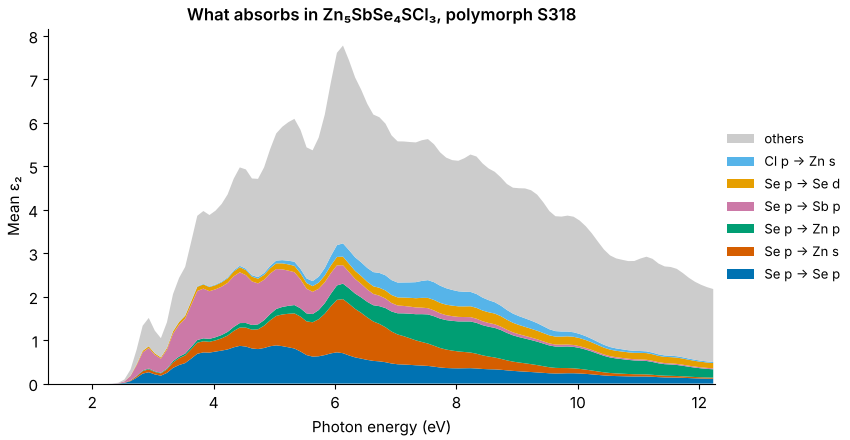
The mean ε₂, moved up by 0.48 eV to HSE06's gap, smoothed by 0.1 eV and split by the shells on which its transitions start and end. The shares are those at the coarser mesh's points, by the states' weights in the atoms' spheres.

#### Energy loss and films

A fast electron loses energy in proportion to −Im(1/ε), which peaks at a plasmon, where ε₁ passes through zero. A peak at which ε₁ stays far from zero comes from transitions between bands, and the main plasmon can lie above the range shown. Local fields, which are left out, move such peaks, and transitions above 30 eV count here only by their static part.

A free-standing film of thickness d passes the share |(1 − r²) e^(iδ) / (1 − r² e^(2iδ))|² of the light, with r = (√ε − 1)/(√ε + 1) and δ = 2π √ε d/λ. The table gives it in %, for the mean permittivity.

| Wavelength (nm) | 50 nm | 200 nm | 1000 nm |
| --- | --- | --- | --- |
| 193 | 0.4 | 0.0 | 0.0 |
| 248 | 4.0 | 0.0 | 0.0 |
| 355 | 33.7 | 4.0 | 0.0 |
| 405 | 42.1 | 21.8 | 0.5 |
| 486 | 43.3 | 64.7 | 77.5 |
| 589 | 48.7 | 58.2 | 47.4 |
| 656 | 52.5 | 48.6 | 48.6 |
| 1064 | 71.6 | 90.5 | 51.6 |
| 1550 | 83.7 | 54.8 | 99.1 |
| 2500 | 92.9 | 56.3 | 87.3 |

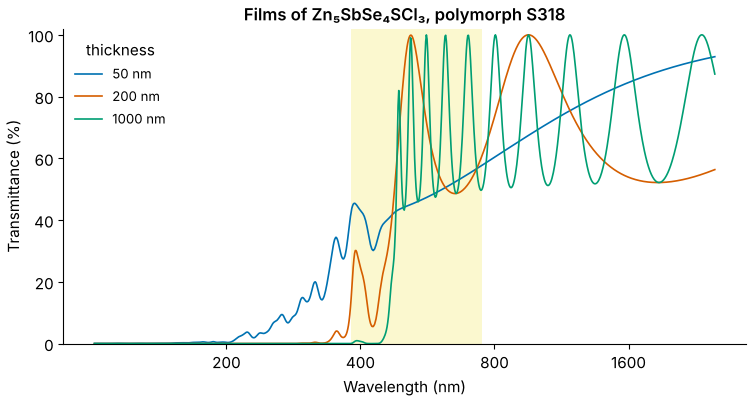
The transmittance of free-standing films of fine grains, with their interference fringes, moved up by 0.48 eV to HSE06's gap. Yellow marks the visible range.

#### Refractive index

Under the gap the principal indices are the roots of the tensor's eigenvalues, and the birefringence is the greatest less the least. The lattice's part, which lowers the index in the infrared, is left out.

| Wavelength (nm) | Least | Middle | Greatest | Mean | Birefringence |
| --- | --- | --- | --- | --- | --- |
| 589 | 2.339 | 2.562 | 2.612 | 2.504 | 0.273 |
| 656 | 2.310 | 2.509 | 2.561 | 2.460 | 0.251 |
| 1064 | 2.250 | 2.408 | 2.457 | 2.371 | 0.207 |
| 1550 | 2.233 | 2.381 | 2.428 | 2.347 | 0.195 |
| 2500 | 2.224 | 2.367 | 2.414 | 2.335 | 0.190 |
| 5000 | 2.220 | 2.361 | 2.407 | 2.329 | 0.187 |

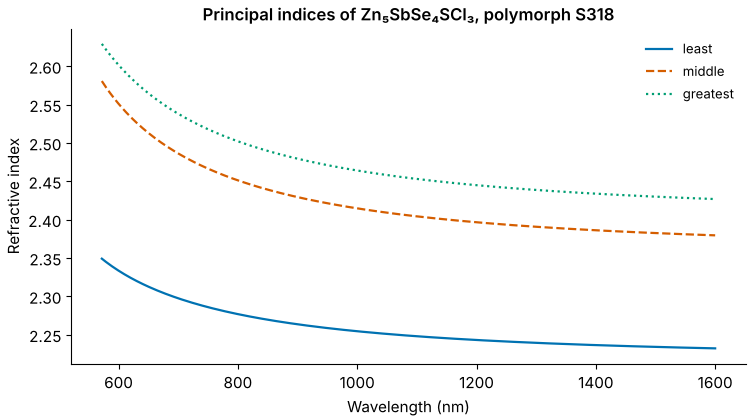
The three principal refractive indices where the crystal doesn't absorb by direct transitions, moved up by 0.48 eV to HSE06's gap. The lattice's part is left out.

Up to 1.70 eV the mean permittivity fits Sellmeier's form n² = 3.0349 + 2.3882 λ²/(λ² − 0.09069), with λ in µm, and misses by 1.5e-04 as a root mean square. From it come the group index, n − λ dn/dλ, and the dispersion of the group velocity, λ³/(2πc²) d²n/dλ². The lattice's part, which turns the dispersion negative in the infrared, is left out.

| Wavelength (nm) | Index | Group index | Dispersion (fs²/mm) |
| --- | --- | --- | --- |
| 1064 | 2.373 | 2.468 | 594 |
| 1550 | 2.349 | 2.390 | 357 |
| 2500 | 2.336 | 2.352 | 206 |

#### As a solar absorber

A film of thickness d with a mirror behind it absorbs the share 1 − exp(−2αd) of each energy in the standard spectrum AM1.5G (ASTM G173, 1000 W/m²), which gives its short-circuit current J. Its dark current is taken as the emission of a perfect absorber with its gap of 2.2676 eV, without spin–orbit coupling, at 300 K: J₀ = 2πq (kT)³ (x² + 2x + 2) exp(−x)/(h³c²) = 1.73e-32 mA/cm², with q the electron's charge and x the gap over kT. So a weak edge lowers the current, and isn't allowed to raise the open-circuit voltage, V = kT ln(J/J₀ + 1)/q. The efficiency is the greatest power on the diode's curve, J × V × the fill factor, over the sunlight's. All the sunlight above the gap would give 9.5 mA/cm² and 17.2%, which is Shockley and Queisser's limit. Defects, reflection and transport are left out.

| Thickness (nm) | J (mA/cm²) | Share of the light above the gap (%) | V (V) | Fill factor | Efficiency (%) |
| --- | --- | --- | --- | --- | --- |
| 50 | 2.29 | 24 | 1.912 | 0.929 | 4.1 |
| 100 | 3.25 | 34 | 1.921 | 0.929 | 5.8 |
| 200 | 4.11 | 43 | 1.927 | 0.930 | 7.4 |
| 500 | 4.90 | 52 | 1.932 | 0.930 | 8.8 |
| 1000 | 5.32 | 56 | 1.934 | 0.930 | 9.6 |
| 2000 | 5.69 | 60 | 1.936 | 0.930 | 10.2 |
| 5000 | 6.17 | 65 | 1.938 | 0.930 | 11.1 |

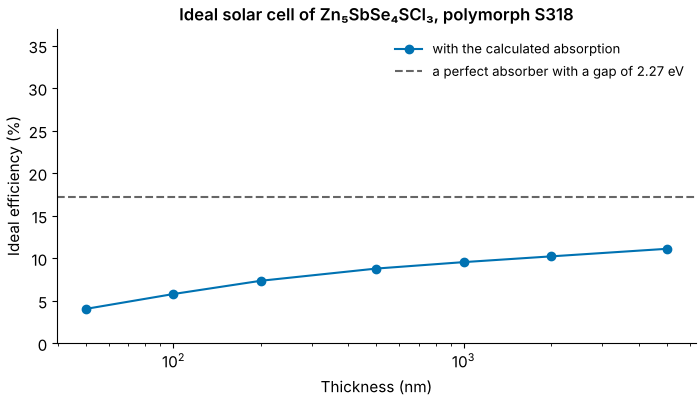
An ideal solar cell's efficiency against the film's thickness, with two passes of the light and a perfect absorber's dark current.

#### Error bars

Each value was found again from the coarser mesh's spectrum, and with the gap raised by its own error bar. Its error bar is the root of the sum of the two changes' squares. That covers the sampling of the Brillouin zone alone. The last column has each value with r²SCAN+rVV10's own gap, and so shows how much it hangs on the functional. Neither covers excitons, local fields or the lattice's motion.

|  | Finer mesh | Coarser mesh | Gap raised by its error bar | ± | With no shift |
| --- | --- | --- | --- | --- | --- |
| Mean electronic permittivity after the shift | 5.423 | 5.383 | 5.408 | 0.043 | 5.811 |
| Least principal permittivity | 4.922 | 4.919 | 4.910 | 0.012 | 5.224 |
| Greatest principal permittivity | 5.783 | 5.670 | 5.765 | 0.114 | 6.230 |
| Mean index at 589 nm | 2.5042 | 2.4883 | 2.4978 | 0.0171 | – |
| Birefringence at 589 nm without local fields | 0.2726 | 0.2383 | 0.2700 | 0.0344 | – |
| Energy at which absorption first reaches 1 per µm (eV) | 2.635 | 2.784 | 2.655 | 0.150 | 2.167 |
| Absorption 0.5 eV above the least direct gap (1/µm) | 4.08 | 0.67 | 4.11 | 3.40 | 3.33 |
| Absorption 1 eV above the least direct gap (1/µm) | 8.41 | 5.78 | 8.47 | 2.63 | 7.11 |
| Ideal solar efficiency of a 500 nm film (%) | 8.80 | 6.12 | 8.50 | 2.69 | 15.70 |
| Ideal solar efficiency of a 2 µm film (%) | 10.23 | 7.03 | 9.91 | 3.21 | 17.72 |
| Solar limit of a perfect absorber with the same gap (%) | 17.16 | 17.16 | 16.74 | 0.42 | 27.39 |
| Reflectance at 589 nm (%) | 18.41 | 18.19 | 18.32 | 0.24 | 21.61 |

The error bar of HSE06's gaps is the 0.0206 eV between its two meshes, and covers the mesh alone.

#### Limits

The shift rests on HSE06. Another hybrid can give another gap, which the error bars don't cover.

Local fields differ between the axes, so they can change the birefringence by far more than its error bar here. A self-consistent response to a field includes them, and this spectrum doesn't.

Gaussians at a few k-points give the absorption just above the edge as separate bumps, and what they spill under the least direct gap is cut from ε₂ but kept in ε₁. So the onset and any thin film's efficiency are rough.



Further known sources of error: the limited number of empty bands.

## Thermoelectric transport in Zn5SbSe4SCl3 (S318)

The bands are VASP's, in r²SCAN, with a Hubbard U where the polymorph has one.

The values are those of state S318, which stands for the polymorph. The bands, and any rates of scattering, are those of the calculation of the carriers.

### From the bands alone

The Seebeck coefficient S is the mean entropy that a carrier takes with it, over its charge. It depends on how the time between collisions changes with energy, and not on its size, so with few carriers, all of one kind, the bands nearly settle it. Rigid bands are filled to each doping. Two simple models show how much it hangs on the scattering: one time for all carriers, and a rate in proportion to the density of states, as sound waves give. σ/τ is the conductivity for each second of that one time. A mean S is tr(σS)/tr σ, in which each direction counts by its conductivity, so off-diagonal terms can put it outside the three entries shown. The second model's rate can turn the sign of S, which is that model's doing and no prediction. Where heat excites about as many carriers as the doping gives, electrons and holes cancel in S, which then hangs on the gap and on the ratio of their times.

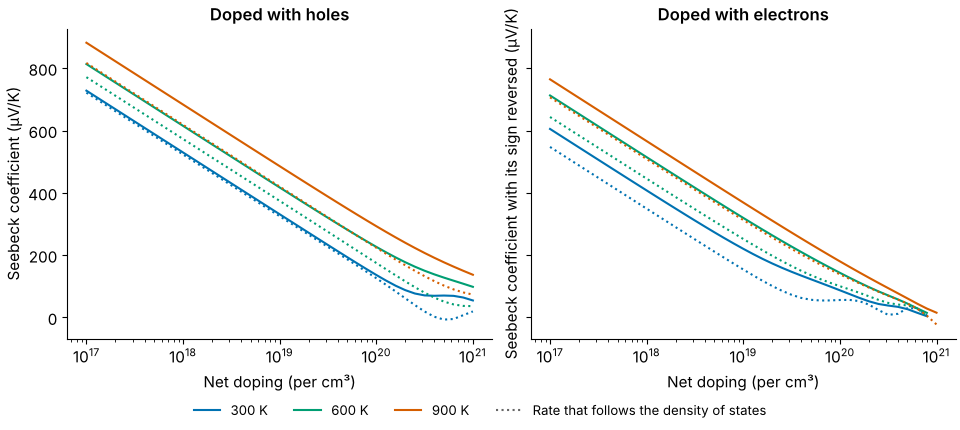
The Seebeck coefficient of Zn5SbSe4SCl3 (S318) from its bands alone, for grains side by side. Solid lines give every carrier the same time between collisions, and dotted ones a rate of scattering in proportion to the density of states.

With holes, BoltzTraP2's sums give the following, with S in μV/K:

| T (K) | Net doping per cm³ | Fermi level into the band (eV) | S xx | S yy | S zz | Mean S | Mean S in the second model | σ/τ (S/(m s)) |
| --- | --- | --- | --- | --- | --- | --- | --- | --- |
| 300 | 10¹⁷ | −0.171 | +672 | +739 | +719 | +728 | +722 | 1.63×10¹⁵ |
| 300 | 3×10¹⁷ | −0.142 | +577 | +644 | +624 | +633 | +627 | 4.89×10¹⁵ |
| 300 | 10¹⁸ | −0.111 | +473 | +541 | +521 | +530 | +523 | 1.63×10¹⁶ |
| 300 | 3×10¹⁸ | −0.082 | +378 | +446 | +426 | +435 | +429 | 4.87×10¹⁶ |
| 300 | 10¹⁹ | −0.050 | +273 | +343 | +322 | +331 | +325 | 1.61×10¹⁷ |
| 300 | 3×10¹⁹ | −0.018 | +176 | +251 | +226 | +237 | +231 | 4.75×10¹⁷ |
| 300 | 10²⁰ | +0.026 | +74 | +157 | +118 | +136 | +126 | 1.48×10¹⁸ |
| 300 | 3×10²⁰ | +0.097 | +117 | +102 | +33 | +72 | +24 | 3.71×10¹⁸ |
| 300 | 10²¹ | +0.203 | +72 | +60 | +37 | +55 | +19 | 9.86×10¹⁸ |
| 600 | 10¹⁷ | −0.384 | +799 | +846 | +777 | +813 | +771 | 1.32×10¹⁵ |
| 600 | 3×10¹⁷ | −0.328 | +704 | +751 | +682 | +719 | +677 | 3.96×10¹⁵ |
| 600 | 10¹⁸ | −0.265 | +600 | +647 | +579 | +615 | +573 | 1.32×10¹⁶ |
| 600 | 3×10¹⁸ | −0.208 | +506 | +553 | +484 | +520 | +478 | 3.95×10¹⁶ |
| 600 | 10¹⁹ | −0.145 | +404 | +450 | +380 | +417 | +374 | 1.31×10¹⁷ |
| 600 | 3×10¹⁹ | −0.086 | +315 | +357 | +286 | +324 | +279 | 3.89×10¹⁷ |
| 600 | 10²⁰ | −0.014 | +233 | +260 | +184 | +227 | +175 | 1.25×10¹⁸ |
| 600 | 3×10²⁰ | +0.067 | +192 | +182 | +104 | +153 | +83 | 3.38×10¹⁸ |
| 600 | 10²¹ | +0.189 | +131 | +110 | +64 | +98 | +36 | 9.34×10¹⁸ |
| 900 | 10¹⁷ | −0.624 | +921 | +913 | +831 | +882 | +817 | 1.12×10¹⁵ |
| 900 | 3×10¹⁷ | −0.539 | +826 | +818 | +737 | +787 | +722 | 3.37×10¹⁵ |
| 900 | 10¹⁸ | −0.445 | +722 | +715 | +633 | +683 | +618 | 1.12×10¹⁶ |
| 900 | 3×10¹⁸ | −0.360 | +628 | +620 | +538 | +589 | +524 | 3.37×10¹⁶ |
| 900 | 10¹⁹ | −0.266 | +525 | +517 | +435 | +486 | +420 | 1.12×10¹⁷ |
| 900 | 3×10¹⁹ | −0.179 | +434 | +423 | +341 | +392 | +326 | 3.33×10¹⁷ |
| 900 | 10²⁰ | −0.079 | +341 | +322 | +241 | +293 | +224 | 1.09×10¹⁸ |
| 900 | 3×10²⁰ | +0.023 | +269 | +236 | +157 | +211 | +136 | 3.07×10¹⁸ |
| 900 | 10²¹ | +0.165 | +200 | +151 | +92 | +137 | +73 | 9.02×10¹⁸ |

With four different tenths of the k-points left out of the fit, the mean S at 300 K and 10¹⁹ holes per cm³ is +331.3, +331.3, +331.3 and +331.3.

With electrons, BoltzTraP2's sums give the following, with S in μV/K:

| T (K) | Net doping per cm³ | Fermi level into the band (eV) | S xx | S yy | S zz | Mean S | Mean S in the second model | σ/τ (S/(m s)) |
| --- | --- | --- | --- | --- | --- | --- | --- | --- |
| 300 | 10¹⁷ | −0.123 | −643 | −612 | −570 | −605 | −547 | 8.36×10¹⁵ |
| 300 | 3×10¹⁷ | −0.094 | −549 | −517 | −476 | −511 | −453 | 2.51×10¹⁶ |
| 300 | 10¹⁸ | −0.063 | −447 | −414 | −372 | −408 | −349 | 8.33×10¹⁶ |
| 300 | 3×10¹⁸ | −0.032 | −356 | −322 | −279 | −315 | −255 | 2.48×10¹⁷ |
| 300 | 10¹⁹ | +0.005 | −258 | −227 | −180 | −220 | −154 | 8.06×10¹⁷ |
| 300 | 3×10¹⁹ | +0.048 | −159 | −157 | −100 | −149 | −76 | 2.27×10¹⁸ |
| 300 | 10²⁰ | +0.115 | −37 | −92 | −26 | −87 | −56 | 6.64×10¹⁸ |
| 300 | 3×10²⁰ | +0.234 | −100 | −40 | −21 | −39 | −11 | 1.68×10¹⁹ |
| 600 | 10¹⁷ | −0.304 | −700 | −720 | −648 | −713 | −643 | 7.03×10¹⁵ |
| 600 | 3×10¹⁷ | −0.247 | −605 | −626 | −553 | −618 | −549 | 2.11×10¹⁶ |
| 600 | 10¹⁸ | −0.184 | −502 | −522 | −450 | −514 | −445 | 7.02×10¹⁶ |
| 600 | 3×10¹⁸ | −0.126 | −407 | −428 | −356 | −421 | −352 | 2.10×10¹⁷ |
| 600 | 10¹⁹ | −0.061 | −303 | −327 | −254 | −320 | −252 | 6.91×10¹⁷ |
| 600 | 3×10¹⁹ | +0.005 | −208 | −238 | −163 | −232 | −168 | 2.01×10¹⁸ |
| 600 | 10²⁰ | +0.095 | −110 | −148 | −73 | −143 | −100 | 6.21×10¹⁸ |
| 600 | 3×10²⁰ | +0.224 | −82 | −75 | −23 | −74 | −49 | 1.62×10¹⁹ |
| 900 | 10¹⁷ | −0.508 | −757 | −770 | −697 | −764 | −706 | 6.22×10¹⁵ |
| 900 | 3×10¹⁷ | −0.423 | −662 | −675 | −602 | −670 | −612 | 1.87×10¹⁶ |
| 900 | 10¹⁸ | −0.329 | −559 | −572 | −499 | −566 | −508 | 6.22×10¹⁶ |
| 900 | 3×10¹⁸ | −0.243 | −464 | −477 | −404 | −472 | −414 | 1.86×10¹⁷ |
| 900 | 10¹⁹ | −0.147 | −361 | −374 | −301 | −369 | −313 | 6.16×10¹⁷ |
| 900 | 3×10¹⁹ | −0.055 | −270 | −282 | −209 | −277 | −224 | 1.82×10¹⁸ |
| 900 | 10²⁰ | +0.061 | −182 | −184 | −116 | −180 | −138 | 5.73×10¹⁸ |
| 900 | 3×10²⁰ | +0.208 | −145 | −99 | −59 | −98 | −72 | 1.51×10¹⁹ |
| 900 | 10²¹ | +0.484 | −346 | −9 | −155 | −15 | +22 | 3.02×10¹⁹ |

With four different tenths of the k-points left out of the fit, the mean S at 300 K and 10¹⁹ electrons per cm³ is −220.5, −220.3, −220.3 and −220.3.

### Limits

The error bar on a Seebeck coefficient from the bands alone is its largest change when a tenth of the k-points is left out of the fit. That covers the sampling alone, and not the functional or the model. Along [0 0 1] the holes' mass is over 3, so their motion that way would be by hopping, and band transport's values along it aren't to be believed. Along [0 0 1] the electrons' mass is over 3, so their motion that way would be by hopping, and band transport's values along it aren't to be believed. Spin–orbit coupling is left out of S318, though heavy elements make up much of a band edge in the run that relaxed the cell, so that side's mass is uncertain. No power factor is given. It would need the static permittivity and the elastic constants of this cell from DFT. The bands are taken as rigid, and as they are at 0 K. Whether the crystal can be doped so far, or survives these temperatures, isn't decided here.
